# Simulated properties of KAsPo3, polymorph S111

The nominal charges in KAsPo3 are K +1, As +5 and Po -2. A structure search gave the polymorphs and their orderings their names. “The learned potential” is the interatomic potential of that search. PET-MAD and PET-OMat are open learned potentials, and are named wherever they're used. Our DFT code, like VASP, is a plane-wave DFT code. These logs supplement a report on the compound, whose other calculations supply the inputs that aren't derived here.

S111, an ordered state, as relaxed in r²SCAN+rVV10 with no U, in fractional coordinates:
P-1; a 6.308, b 6.853, c 9.636, α 85.1, β 77.8, γ 64.1
K 2i 0.049 0.617 0.234
Po 2i 0.534 0.776 0.057
Po 2i 0.275 0.742 0.794
Po 2i 0.596 0.045 0.629
As 2i 0.707 0.361 0.480
K has 10 Po at 3.68–4.32 Å; As has 2 Po at 2.76 Å; As–As contacts of 2.44 Å; Po–Po contacts of 3.05–3.20 Å.
By those neighbours, the K polyhedra share edges and faces with one another and form sheets; no two As share an anion. All the bonds between cations and anions together form a three-dimensional network.

A calculation below may use another cell or other axes, or relax the structure again.

## Charges and bonding of KAsPo3 in polymorph S111

It is one ordered structure, in space group P-1.

Bader's analysis divides space at the surfaces across which the electron density has no gradient, so that each nucleus has a basin. The basins were found in the density of all electrons, rebuilt from the projector-augmented waves, with the weights of Yu and Trinkle in critic2. The smooth valence density was then added up in them, since a grid can't resolve the cusps at the nuclei.

The cell has 10 atoms, and these vectors in Å, which fix the axes x, y and z and all fractional coordinates: a₁ = (6.3082, -0.0125, -0.0077); a₂ = (3.0102, 6.1566, 0.0086); a₃ = (2.0470, -0.0953, 9.4158). The density is that of r²SCAN+rVV10 in VASP at 600 eV, on a 6×6×4 mesh of k-points, and is tabulated on a grid of 96×100×144 points.

```
       N       E                     dE             d eps       ncg     rms          rms(c)
DAV:   1    -0.400838865278E+03   -0.40084E+03   -0.26302E+00 17680   0.164E+01    0.125E+00
DAV:   2    -0.400841278980E+03   -0.24137E-02   -0.22432E-01 22904   0.498E+00    0.688E-01
DAV:   3    -0.400842418311E+03   -0.11393E-02   -0.32926E-02 22008   0.157E+00    0.314E-01
DAV:   4    -0.400843089594E+03   -0.67128E-03   -0.46186E-03 21344   0.950E-01    0.131E-01
DAV:   5    -0.400843259418E+03   -0.16982E-03   -0.10319E-03 21352   0.260E-01    0.651E-02
DAV:   6    -0.400843266069E+03   -0.66510E-05   -0.11400E-04 20656   0.161E-01    0.561E-02
DAV:   7    -0.400843261808E+03    0.42609E-05   -0.37524E-05 16232   0.756E-02    0.736E-03
DAV:   8    -0.400843262319E+03   -0.51131E-06   -0.64608E-06 10128   0.351E-02
   1 F= -.40084326E+03 E0= -.40083460E+03  d E =-.173179E-01
```

This is critic2's table, with the atoms in order of atomic number. Volumes are in bohr³, each of 0.14818 Å³. The last column has the valence electrons in each basin, and the columns cp, ncp and mult, which label the sites, aren't used. Nor are Pop and Lap, the sums of the whole density and its Laplacian, which the cusps spoil.

```
* Integrated atomic properties
# Integrable properties 1 to 4
# Id   cp   ncp   Name  Z   mult     Volume            Pop             Lap          electrons
  1    1    1      K    19  --   1.56410378E+02  1.76062920E+01  1.23140300E+00  8.19974526E+00
  2    2    1      K    19  --   1.56410378E+02  1.76062920E+01  1.23140299E+00  8.19974526E+00
  3    3    2      As   33  --   2.05877346E+02  4.59534406E+01 -1.80281858E+00  1.52484184E+01
  4    4    2      As   33  --   2.05877346E+02  4.59534406E+01 -1.80281858E+00  1.52484184E+01
  5    5    3      Po   84  --   2.90369495E+02  8.03253605E+01  9.02766448E-02  1.82382213E+01
  6    6    4      Po   84  --   3.08365994E+02  7.79813924E+01 -8.89609847E-01  1.82949973E+01
  7    7    5      Po   84  --   2.74412536E+02  7.77770006E+01  1.37074879E+00  1.80186203E+01
  8    8    3      Po   84  --   2.90369495E+02  8.03253605E+01  9.02766463E-02  1.82382213E+01
  9    9    4      Po   84  --   3.08365994E+02  7.79813924E+01 -8.89609847E-01  1.82949973E+01
  10   10   5      Po   84  --   2.74412536E+02  7.77770006E+01  1.37074879E+00  1.80186203E+01
------------------------------------------------------------------------------------------------
  Sum                            2.47087150E+03  5.99286972E+02  8.00048916E-12  1.56000005E+02
```

critic2 took 5.1 s, reading the grids included, with 16 threads (Intel(R) Xeon(R) Processor).

The basins hold 156.000 of the cell's 156 valence electrons, and fill 366.15 of its 366.15 Å³. An atom's charge is the valence count that the calculation gives it, less the electrons N in its basin. Its radius is that of a sphere of the basin's volume.

| Site | Atoms | Fractional position | Valence | N | Charge (e) | Volume (Å³) | Radius (Å) |
| --- | --- | --- | --- | --- | --- | --- | --- |
| K | 2 | 0.049 0.617 0.234 | 9 | 8.200 | +0.800 | 23.18 | 1.77 |
| Po1 | 2 | 0.534 0.776 0.057 | 18 | 18.238 | -0.238 | 43.03 | 2.17 |
| Po2 | 2 | 0.275 0.742 0.794 | 18 | 18.295 | -0.295 | 45.70 | 2.22 |
| Po3 | 2 | 0.596 0.045 0.629 | 18 | 18.019 | -0.019 | 40.66 | 2.13 |
| As | 2 | 0.707 0.361 0.480 | 15 | 15.248 | -0.248 | 30.51 | 1.94 |

For an error bar the charges were found again in r²SCAN with lighter settings: 500 eV, a 4×4×3 mesh, a grid of 80×90×120 points and no rVV10.

```
* Integrated atomic properties
# Integrable properties 1 to 4
# Id   cp   ncp   Name  Z   mult     Volume            Pop             Lap          electrons
  1    1    1      K    19  --   1.56376981E+02  1.81104601E+01  1.19207175E+00  8.19606508E+00
  2    2    1      K    19  --   1.56376981E+02  1.81104601E+01  1.19207175E+00  8.19606508E+00
  3    3    2      As   33  --   2.05655871E+02  3.16544985E+01  1.45228513E+00  1.52467007E+01
  4    4    2      As   33  --   2.05655871E+02  3.16544985E+01  1.45228513E+00  1.52467007E+01
  5    5    3      Po   84  --   2.90360174E+02  8.18183837E+01  1.09681346E+00  1.82358102E+01
  6    6    4      Po   84  --   3.08602377E+02  8.54423624E+01 -3.28308134E+00  1.83021602E+01
  7    7    5      Po   84  --   2.74440346E+02  7.76332466E+01 -4.58088998E-01  1.80192660E+01
  8    8    3      Po   84  --   2.90360174E+02  8.18183837E+01  1.09681346E+00  1.82358102E+01
  9    9    4      Po   84  --   3.08602377E+02  8.54423624E+01 -3.28308134E+00  1.83021602E+01
  10   10   5      Po   84  --   2.74440346E+02  7.76332466E+01 -4.58088998E-01  1.80192660E+01
------------------------------------------------------------------------------------------------
  Sum                            2.47087150E+03  5.89317903E+02 -1.22238331E-11  1.56000004E+02
```

critic2 took 2.4 s, reading the grids included, with 16 threads (Intel(R) Xeon(R) Processor).

The error bar is the size of the change in each element's mean. It covers the settings, but neither the functional nor the choice of how to divide space.

| Element | First run (e) | Lighter settings (e) | ± |
| --- | --- | --- | --- |
| K | +0.800 | +0.804 | 0.004 |
| Po | -0.184 | -0.186 | 0.002 |
| As | -0.248 | -0.247 | 0.002 |

Hirshfeld's rule divides space otherwise. It shares the density at each point among the atoms in proportion to their free, neutral densities, and usually gives smaller charges. Here it was applied to the smooth valence density of the first run.

```
* Integrated atomic properties
# Integrable properties 1 to 4
# Id   cp   ncp   Name  Z   mult     Volume            Pop             Lap          electrons
  1    1    1      K    19  --   2.43672447E+02  1.82951238E+01  1.09148943E+00  8.88334127E+00
  2    2    1      K    19  --   2.43672447E+02  1.82951238E+01  1.09148943E+00  8.88334127E+00
  3    3    2      As   33  --   1.88420728E+02  4.57684164E+01 -2.81828568E-01  1.50421186E+01
  4    4    2      As   33  --   1.88420728E+02  4.57684164E+01 -2.81828569E-01  1.50421186E+01
  5    5    3      Po   84  --   2.65923059E+02  8.01215282E+01 -3.00004791E-01  1.80377600E+01
  6    6    4      Po   84  --   2.76792406E+02  7.77548571E+01 -3.35598248E-01  1.80801241E+01
  7    7    5      Po   84  --   2.60627109E+02  7.77035606E+01 -1.74057825E-01  1.79566585E+01
  8    8    3      Po   84  --   2.65923059E+02  8.01215282E+01 -3.00004790E-01  1.80377600E+01
  9    9    4      Po   84  --   2.76792406E+02  7.77548571E+01 -3.35598248E-01  1.80801241E+01
  10   10   5      Po   84  --   2.60627109E+02  7.77035606E+01 -1.74057825E-01  1.79566585E+01
------------------------------------------------------------------------------------------------
  Sum                            2.47087150E+03  5.99286972E+02 -3.85471988E-10  1.56000005E+02
```

critic2 took 11.9 s, reading the grids included, with 16 threads (Intel(R) Xeon(R) Processor).

| Element | Valence | Mean N | Hirshfeld charge (e) | Bader charge (e) |
| --- | --- | --- | --- | --- |
| K | 9 | 8.883 | +0.117 | +0.800 |
| Po | 18 | 18.025 | -0.025 | -0.184 |
| As | 15 | 15.042 | -0.042 | -0.248 |

The nominal charges are oxidation states that were assumed with the composition, and not calculated, so they need not be this structure's. Against them the mean Bader charges are K +0.80 for +1 (80%), Po -0.18 for -2 (9%) and As -0.25 for +5 (the opposite sign).

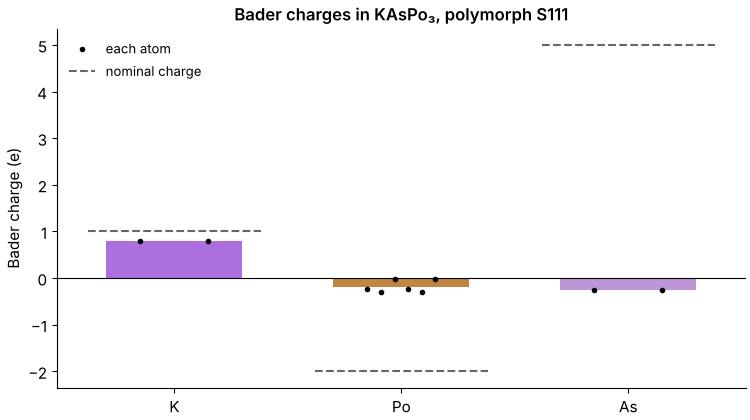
The Bader charge of each atom (dots) and each element's mean (bars), with the assumed nominal charges (dashed).

Neighbours are pairs with no third atom in the sphere that they span, and within 1.2 times either atom's nearest distance, with each distance scaled by the two covalent radii. A contact with under a fifth of the density of the densest one between the same elements is left out, as is one whose line dips twice. Along each pair's straight line the density of all electrons was interpolated, and its least value found. That lies close to the bond critical point of an unbent bond. It is low where closed shells touch, and higher where electrons are shared. Its place divides the distance into two radii.

| Pair | Distance (Å) | In the cell | Least density (e/Å³) | First radius (Å) | Second radius (Å) |
| --- | --- | --- | --- | --- | --- |
| As–As | 2.441 | 1 | 0.580 | 1.22 | 1.22 |
| Po2–As | 2.759 | 2 | 0.405 | 1.41 | 1.35 |
| Po3–As | 2.760 | 2 | 0.413 | 1.44 | 1.32 |
| Po1–Po1 | 3.049 | 1 | 0.317 | 1.52 | 1.52 |
| Po1–Po3 | 3.164 | 2 | 0.261 | 1.58 | 1.58 |
| Po3–Po3 | 3.203 | 1 | 0.243 | 1.60 | 1.60 |
| Po1–Po2 | 3.367 | 2 | 0.175 | 1.72 | 1.65 |
| Po1–Po2 | 3.497 | 2 | 0.153 | 1.71 | 1.78 |
| Po2–Po3 | 3.563 | 2 | 0.134 | 1.82 | 1.75 |
| K–As | 3.475 | 2 | 0.055 | 1.56 | 1.91 |
| K–As | 3.716 | 2 | 0.034 | 1.67 | 2.04 |
| K–Po1 | 3.681 | 2 | 0.054 | 1.58 | 2.10 |
| K–Po3 | 3.700 | 2 | 0.055 | 1.59 | 2.11 |
| K–Po1 | 3.720 | 2 | 0.051 | 1.60 | 2.12 |
| K–Po1 | 3.739 | 2 | 0.045 | 1.61 | 2.13 |
| K–Po2 | 3.841 | 2 | 0.046 | 1.61 | 2.23 |
| K–Po2 | 3.880 | 2 | 0.038 | 1.67 | 2.21 |
| K–Po2 | 3.964 | 2 | 0.034 | 1.66 | 2.30 |
| K–Po3 | 4.293 | 2 | 0.025 | 1.80 | 2.49 |
| K–Po2 | 4.311 | 2 | 0.020 | 1.85 | 2.46 |
| K–Po3 | 4.321 | 2 | 0.018 | 1.81 | 2.51 |

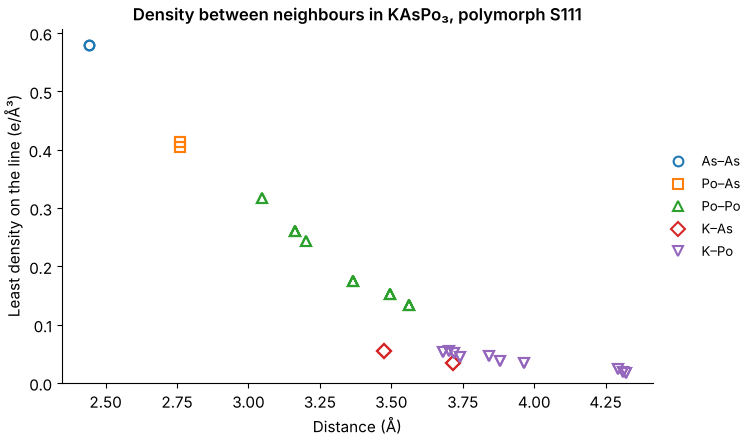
The least electron density on the straight line between each pair of neighbours, against their distance.

This is the density in e/Å³ along the densest contact of each pair of elements, against the share of the way from the first atom to the second.

| Share | As–As, 2.44 Å | Po–As, 2.76 Å | Po–Po, 3.05 Å | K–As, 3.48 Å | K–Po, 3.70 Å |
| --- | --- | --- | --- | --- | --- |
| 0.15 | 25.4 | 25.1 | 19.1 | 3.62 | 3.29 |
| 0.20 | 6.91 | 10.2 | 6.79 | 1.94 | 1.58 |
| 0.25 | 2.29 | 3.88 | 2.43 | 0.842 | 0.63 |
| 0.30 | 1.15 | 1.66 | 1.08 | 0.342 | 0.241 |
| 0.35 | 0.811 | 0.884 | 0.616 | 0.142 | 0.101 |
| 0.40 | 0.67 | 0.588 | 0.424 | 0.0716 | 0.0592 |
| 0.45 | 0.604 | 0.462 | 0.34 | 0.055 | 0.0572 |
| 0.50 | 0.58 | 0.416 | 0.317 | 0.0657 | 0.0771 |
| 0.55 | 0.604 | 0.422 | 0.34 | 0.098 | 0.118 |
| 0.60 | 0.67 | 0.476 | 0.424 | 0.158 | 0.19 |
| 0.65 | 0.811 | 0.581 | 0.616 | 0.258 | 0.314 |
| 0.70 | 1.15 | 0.789 | 1.08 | 0.428 | 0.544 |
| 0.75 | 2.29 | 1.35 | 2.43 | 0.701 | 1.07 |
| 0.80 | 6.91 | 3.7 | 6.79 | 1.37 | 2.81 |
| 0.85 | 25.4 | 15.2 | 19.1 | 5 | 9.97 |

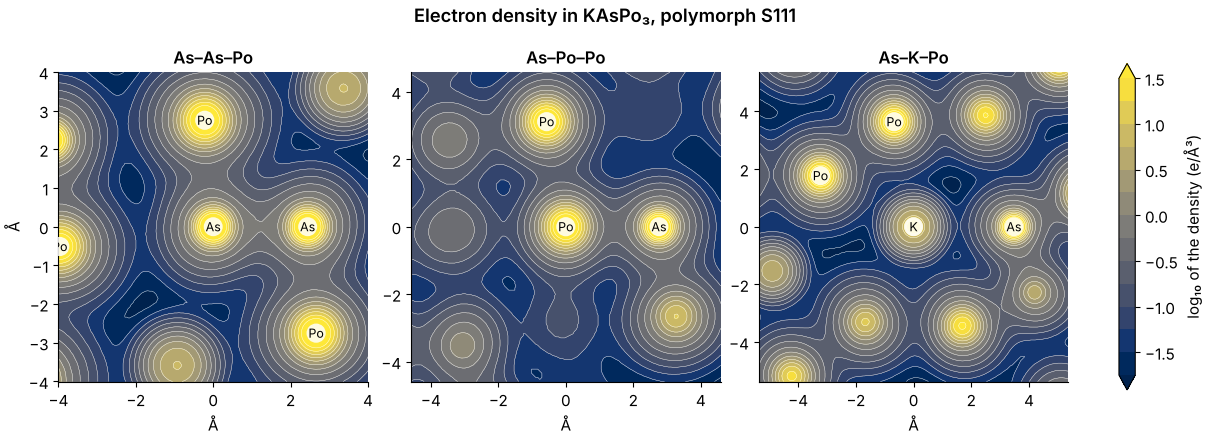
The density of all electrons in planes through As–As–Po, As–Po–Po and As–K–Po, with contours a quarter of a decade apart. Atoms within 0.35 Å of a plane are labelled.

The electron localisation function, ELF, is near 1 where electrons pair, 0.5 in a uniform gas, and near 0 between closed shells. It was found from the smooth valence orbitals on a grid of 40×42×60 points, so it is only qualitative near a nucleus, and means nothing inside the cores. These are its values along the same lines.

| Share | As–As | Po–As | Po–Po | K–As | K–Po |
| --- | --- | --- | --- | --- | --- |
| 0.25 | 0.61 | 0.28 | 0.37 | 0.83 | 0.79 |
| 0.30 | 0.70 | 0.43 | 0.48 | 0.65 | 0.49 |
| 0.35 | 0.74 | 0.47 | 0.46 | 0.24 | 0.10 |
| 0.40 | 0.75 | 0.45 | 0.46 | 0.04 | 0.03 |
| 0.45 | 0.77 | 0.50 | 0.51 | 0.03 | 0.06 |
| 0.50 | 0.78 | 0.60 | 0.52 | 0.14 | 0.32 |
| 0.55 | 0.77 | 0.67 | 0.51 | 0.53 | 0.62 |
| 0.60 | 0.75 | 0.69 | 0.46 | 0.78 | 0.72 |
| 0.65 | 0.74 | 0.70 | 0.46 | 0.82 | 0.67 |
| 0.70 | 0.70 | 0.70 | 0.48 | 0.82 | 0.60 |
| 0.75 | 0.61 | 0.65 | 0.37 | 0.82 | 0.59 |

| Pair | Mean ELF where the density is least |
| --- | --- |
| As–As | 0.78 |
| Po–As | 0.61 |
| Po–Po | 0.35 |
| K–As | 0.02 |
| K–Po | 0.02 |

Its maxima above 0.6 that lie over 0.45 Å from every nucleus mark bonding pairs, lone pairs, or the closed outer shell of an anion or a cation. One this close to a heavy atom can lie inside its core. In a void with almost no density the function is unreliable. Those over 0.5 Å beyond the nearest atom's covalent radius aren't listed. This is the highest beside each site.

| Nearest site | ELF | Fractional position | Distance (Å) | Next nearest | Its distance (Å) |
| --- | --- | --- | --- | --- | --- |
| As | 0.89 | 0.125 0.595 0.483 | 1.34 | K | 2.53 |
| K | 0.88 | 0.975 0.357 0.833 | 0.68 | Po1 | 3.20 |
| Po1 | 0.78 | 0.200 0.310 0.967 | 1.48 | K | 2.62 |
| Po3 | 0.76 | 0.825 0.857 0.633 | 1.46 | As | 2.68 |
| Po2 | 0.75 | 0.100 0.976 0.800 | 1.49 | K | 2.54 |

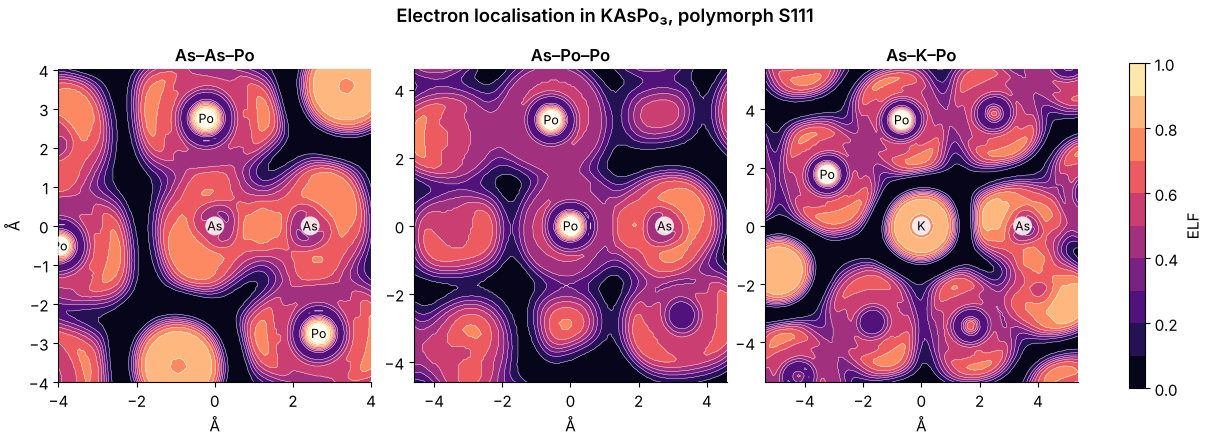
The electron localisation function of the valence electrons in planes through As–As–Po, As–Po–Po and As–K–Po. Atoms within 0.35 Å of a plane are labelled, and values inside their cores mean nothing. Any specks or ragged edges where the density is low are numerical noise.

VASP averages an electron's electrostatic energy in the smooth density over a small sphere round each nucleus. Between atoms of one element, a lower energy tends to bind the core electrons more tightly. It isn't a core level, which also feels exchange and correlation, and the true shape of the atom's own shells inside its sphere. So calculated core levels can split by more or less. These are VASP's values in eV, with the atoms in order of atomic number.

```
 average (electrostatic) potential at core
       1 -85.0027       2 -85.0027       3 -39.9069       4 -39.9069       5 -66.4575
       6 -66.1509       7 -66.7637       8 -66.4575       9 -66.1509      10 -66.7637
```

| Site | Energy at the core (eV) | Below the element's mean (eV) | Madelung potential of the Bader charges (V) | Of the nominal charges (V) |
| --- | --- | --- | --- | --- |
| K | -85.003 | 0.00 | -4.67 | -6.12 |
| Po1 | -66.457 | 0.00 | +1.41 | -2.26 |
| Po2 | -66.151 | -0.31 | +1.54 | +11.65 |
| Po3 | -66.764 | +0.31 | -0.32 | +20.66 |
| As | -39.907 | 0.00 | +1.02 | -13.50 |

The Madelung potentials are Ewald sums over point charges at the other nuclei. A higher one binds electrons more tightly, but it leaves out the atom's own charge and the shapes of its neighbours, so it need not follow small shifts. Their energy, E = ½ Σ qV, is -0.48 eV per atom with the Bader charges and -13.37 with the nominal ones.

## Vibrations at the zone centre, in DFT: polymorph S111 of KAsPo3

### The relaxed cell

Frequencies are curvatures of the energy at its minimum, and a low one moves a lot with a small error in the structure. So the cell and the atoms were relaxed again with the settings that give the forces: r²SCAN+rVV10 in our DFT code, with projector-augmented waves up to 500 eV and a mesh of 7×6×4 k-points through Γ. All the runs here are without spin polarisation or spin–orbit coupling, so what follows holds for the unpolarised crystal only. Our DFT code's steps follow, between which the energy can also shift slightly as the basis follows the cell. The aim was forces under 0.004 eV/Å and stresses under 0.01 GPa.

| Step | Energy above the lowest (meV/atom) | Largest force component (eV/Å) | Pressure (GPa) |
| --- | --- | --- | --- |
| 1 | 0.257 | 0.0115 | -0.039 |
| 2 | 0.000 | 0.0052 | 0.022 |
| 3 | 0.044 | 0.0021 | 0.004 |
| 4 | 0.249 | 0.0021 | -0.008 |
| 5 | 0.201 | 0.0016 | -0.001 |
| 6 | 0.248 | 0.0016 | -0.002 |

The volume went from 36.615 to 36.570 Å³ per atom. The total energy at rest is -11422.4530 eV per atom, which compares only with runs of the same build and settings. The space group is P-1 and the point group -1. The primitive cell that it returned, averaged over that symmetry, has these vectors, as rows in Å. They fix the Cartesian axes x, y and z of every tensor below:

```
 6.3068   0.0004   0.0005
 2.9977   6.1592   0.0020
 2.0359  -0.0696   9.4148
```

| Atom | Fractional coordinates in the primitive cell |
| --- | --- |
| K1 | 0.04939 0.61672 0.23356 |
| K2 | 0.95061 0.38328 0.76644 |
| As1 | 0.70709 0.36086 0.47998 |
| As2 | 0.29291 0.63914 0.52002 |
| Po1 | 0.53457 0.77550 0.05698 |
| Po2 | 0.27472 0.74247 0.79424 |
| Po3 | 0.59558 0.04497 0.62955 |
| Po4 | 0.46543 0.22450 0.94302 |
| Po5 | 0.72528 0.25753 0.20576 |
| Po6 | 0.40442 0.95503 0.37045 |

On the 7×6×4 k-mesh, r²SCAN+rVV10 gives this structure no gap. The levels are filled as a metal's, with a Gaussian smearing of 0.1 eV, and the frequencies can depend on both that width and the mesh. The response to an electric field wasn't calculated, as that is done here only for gaps above 0.3 eV.

### Displaced cells and force constants

Each atom that symmetry doesn't relate to an earlier one was moved by 0.015 Å, in as many directions as its site's symmetry needs, and in both senses unless symmetry turns one into the other. That takes 30 cells, where there would be 60 without symmetry. Our DFT code returned these energies in eV (at zero smearing) and forces along x, y and z in eV/Å, with the shifts in Å:

```
at rest; energy -114224.529764
K1 -0.00032 -0.00038 0.00049
K2 0.00032 0.00038 -0.00049
As1 0.00091 0.00000 0.00143
As2 -0.00091 0.00000 -0.00143
Po1 -0.00051 -0.00118 -0.00040
Po2 0.00004 -0.00014 0.00158
Po3 -0.00048 -0.00041 -0.00024
Po4 0.00051 0.00118 0.00040
Po5 -0.00004 0.00014 -0.00158
Po6 0.00048 0.00041 0.00024

K1 moved by 0.01500 0.00000 0.00000; energy -114224.529537
K1 -0.02763 0.00468 0.00133
K2 0.00041 0.00050 -0.00019
As1 0.00242 0.00078 0.00010
As2 0.00237 0.00026 0.00306
Po1 0.01191 -0.00284 -0.00106
Po2 -0.00005 -0.00039 0.00242
Po3 -0.00064 -0.00025 -0.00086
Po4 -0.00016 0.00033 -0.00097
Po5 0.00474 -0.00024 -0.00196
Po6 0.00663 -0.00282 -0.00187

K1 moved by -0.01500 0.00000 0.00000; energy -114224.529580
K1 0.02711 -0.00556 -0.00030
K2 0.00023 0.00026 -0.00079
As1 -0.00064 -0.00081 0.00281
As2 -0.00413 -0.00025 -0.00578
Po1 -0.01297 0.00065 -0.00007
Po2 0.00015 0.00011 0.00075
Po3 -0.00032 -0.00057 0.00039
Po4 0.00117 0.00206 0.00177
Po5 -0.00479 0.00029 -0.00125
Po6 -0.00581 0.00382 0.00246

K1 moved by 0.00656 0.01349 0.00000; energy -114224.529670
K1 -0.00770 -0.00866 -0.00171
K2 0.00047 0.00045 -0.00045
As1 0.00166 0.00030 0.00009
As2 0.00097 -0.00087 0.00058
Po1 0.00473 -0.00042 -0.00299
Po2 0.00011 -0.00068 0.00152
Po3 0.00038 -0.00027 0.00065
Po4 -0.00150 0.00302 0.00301
Po5 0.00165 0.00440 -0.00141
Po6 -0.00076 0.00273 0.00072

K1 moved by -0.00656 -0.01349 0.00000; energy -114224.529698
K1 0.00705 0.00792 0.00276
K2 0.00017 0.00031 -0.00053
As1 0.00013 -0.00031 0.00284
As2 -0.00279 0.00084 -0.00344
Po1 -0.00562 -0.00194 0.00212
Po2 -0.00002 0.00041 0.00164
Po3 -0.00135 -0.00053 -0.00111
Po4 0.00257 -0.00068 -0.00227
Po5 -0.00192 -0.00405 -0.00178
Po6 0.00178 -0.00196 -0.00023

K1 moved by 0.00317 -0.00011 0.01466; energy -114224.529648
K1 -0.00540 -0.00200 -0.01312
K2 0.00062 0.00030 0.00071
As1 -0.00084 0.00001 0.00182
As2 0.00506 0.00024 0.00539
Po1 0.00201 -0.00256 0.00143
Po2 -0.00046 -0.00027 0.00292
Po3 0.00013 -0.00025 0.00197
Po4 -0.00092 0.00384 0.00386
Po5 0.00053 -0.00078 -0.00270
Po6 -0.00073 0.00147 -0.00230

K1 moved by -0.00317 0.00011 -0.01466; energy -114224.529665
K1 0.00465 0.00130 0.01396
K2 0.00001 0.00045 -0.00168
As1 0.00264 -0.00003 0.00105
As2 -0.00664 -0.00023 -0.00798
Po1 -0.00319 0.00023 -0.00226
Po2 0.00057 0.00002 0.00023
Po3 -0.00109 -0.00055 -0.00244
Po4 0.00200 -0.00159 -0.00314
Po5 -0.00063 0.00106 -0.00047
Po6 0.00170 -0.00066 0.00273

As1 moved by 0.01500 0.00000 0.00000; energy -114224.528921
K1 0.00123 -0.00025 -0.00164
K2 0.00358 0.00089 0.00487
As1 -0.11378 0.01755 0.00547
As2 0.07267 -0.05429 -0.01067
Po1 0.00173 -0.00459 0.00326
Po2 -0.00044 0.00651 -0.00140
Po3 0.02583 0.01969 -0.01224
Po4 -0.00231 0.00111 -0.00292
Po5 0.01335 0.00658 0.01459
Po6 -0.00186 0.00682 0.00068

As1 moved by -0.01500 0.00000 0.00000; energy -114224.528874
K1 -0.00182 -0.00046 0.00257
K2 -0.00292 -0.00013 -0.00570
As1 0.11753 -0.01960 -0.00381
As2 -0.07644 0.05700 0.00843
Po1 -0.00280 0.00223 -0.00421
Po2 0.00069 -0.00665 0.00457
Po3 -0.02705 -0.02134 0.01216
Po4 0.00344 0.00124 0.00410
Po5 -0.01343 -0.00632 -0.01802
Po6 0.00281 -0.00598 -0.00009

As1 moved by 0.00656 0.01349 0.00000; energy -114224.529115
K1 0.00110 -0.00036 -0.00060
K2 0.00194 -0.00037 0.00199
As1 -0.03208 -0.08300 0.00186
As2 -0.01843 0.01727 -0.00074
Po1 -0.00068 -0.00394 0.00263
Po2 0.00636 0.00655 0.00173
Po3 0.03155 0.04376 -0.01568
Po4 -0.00119 -0.00170 -0.00683
Po5 0.01023 0.01267 0.01763
Po6 0.00119 0.00914 -0.00197

As1 moved by -0.00656 -0.01349 0.00000; energy -114224.529057
K1 -0.00167 -0.00037 0.00151
K2 -0.00136 0.00111 -0.00296
As1 0.03579 0.08505 -0.00054
As2 0.01637 -0.01719 -0.00197
Po1 -0.00036 0.00160 -0.00354
Po2 -0.00633 -0.00683 0.00134
Po3 -0.03402 -0.04681 0.01676
Po4 0.00235 0.00410 0.00798
Po5 -0.01042 -0.01233 -0.02113
Po6 -0.00034 -0.00834 0.00254

As1 moved by 0.00317 -0.00011 0.01466; energy -114224.528991
K1 -0.00132 -0.00121 0.00071
K2 0.00544 0.00059 0.00652
As1 -0.01870 0.00458 -0.09294
As2 0.00608 -0.00702 0.00789
Po1 -0.00040 -0.00502 0.00167
Po2 -0.00714 0.00180 0.00694
Po3 -0.00579 -0.01282 0.00919
Po4 0.00648 0.00170 0.01183
Po5 0.01094 0.01406 0.05012
Po6 0.00441 0.00334 -0.00194

As1 moved by -0.00317 0.00011 -0.01466; energy -114224.529068
K1 0.00069 0.00045 0.00027
K2 -0.00457 0.00020 -0.00722
As1 0.02141 -0.00295 0.09929
As2 -0.00758 0.00675 -0.01100
Po1 -0.00069 0.00271 -0.00255
Po2 0.00726 -0.00221 -0.00369
Po3 0.00460 0.01170 -0.00961
Po4 -0.00544 0.00064 -0.01091
Po5 -0.01218 -0.01473 -0.05714
Po6 -0.00351 -0.00256 0.00255

Po1 moved by 0.01500 0.00000 0.00000; energy -114224.529504
K1 0.01214 -0.00077 0.00063
K2 -0.00037 -0.00154 -0.00185
As1 0.00318 -0.00126 0.00108
As2 -0.00379 -0.00058 0.00523
Po1 -0.03681 -0.00982 -0.00101
Po2 0.01042 0.00049 -0.00196
Po3 -0.00015 0.00046 0.00033
Po4 0.00778 0.00940 -0.00388
Po5 0.00379 -0.00026 0.00050
Po6 0.00381 0.00388 0.00092

Po1 moved by -0.01500 0.00000 0.00000; energy -114224.529478
K1 -0.01274 -0.00017 0.00069
K2 0.00096 0.00233 0.00088
As1 -0.00135 0.00130 0.00178
As2 0.00196 0.00057 -0.00822
Po1 0.03636 0.00769 0.00044
Po2 -0.01071 -0.00085 0.00478
Po3 -0.00088 -0.00132 -0.00080
Po4 -0.00681 -0.00704 0.00461
Po5 -0.00385 0.00069 -0.00366
Po6 -0.00294 -0.00317 -0.00050

Po1 moved by 0.00656 0.01349 0.00000; energy -114224.529143
K1 0.00350 0.00100 -0.00043
K2 -0.00075 0.00176 0.00157
As1 -0.00114 -0.00183 -0.00158
As2 -0.00220 -0.00309 0.00201
Po1 -0.02460 -0.06781 0.00250
Po2 0.00206 0.00416 0.00001
Po3 0.00307 0.00068 -0.00415
Po4 0.01137 0.04791 -0.01145
Po5 0.00612 0.00650 0.00042
Po6 0.00258 0.01071 0.01110

Po1 moved by -0.00656 -0.01349 0.00000; energy -114224.529346
K1 -0.00426 -0.00179 0.00147
K2 0.00139 -0.00101 -0.00261
As1 0.00301 0.00183 0.00453
As2 0.00044 0.00316 -0.00484
Po1 0.02316 0.06291 -0.00263
Po2 -0.00208 -0.00431 0.00285
Po3 -0.00414 -0.00155 0.00351
Po4 -0.00979 -0.04312 0.01129
Po5 -0.00613 -0.00633 -0.00340
Po6 -0.00160 -0.00980 -0.01017

Po1 moved by 0.00317 -0.00011 0.01466; energy -114224.529480
K1 0.00192 -0.00303 0.00246
K2 -0.00114 0.00339 0.00295
As1 0.00505 0.00127 0.00274
As2 -0.00487 -0.00646 0.01201
Po1 -0.00877 0.00033 -0.04901
Po2 0.00688 -0.00178 -0.00430
Po3 0.00247 0.00125 0.01111
Po4 -0.00216 -0.00776 0.00391
Po5 -0.00238 -0.00247 -0.00040
Po6 0.00302 0.01525 0.01854

Po1 moved by -0.00317 0.00011 -0.01466; energy -114224.529320
K1 -0.00240 0.00221 -0.00141
K2 0.00181 -0.00280 -0.00407
As1 -0.00326 -0.00137 0.00017
As2 0.00320 0.00650 -0.01495
Po1 0.00798 -0.00320 0.04670
Po2 -0.00749 0.00159 0.00712
Po3 -0.00322 -0.00189 -0.01157
Po4 0.00317 0.01011 -0.00296
Po5 0.00234 0.00254 -0.00259
Po6 -0.00214 -0.01369 -0.01643

Po2 moved by 0.01500 0.00000 0.00000; energy -114224.529457
K1 -0.00041 -0.00026 0.00000
K2 0.00510 -0.00007 -0.00095
As1 0.00036 0.00743 -0.00577
As2 0.01252 0.00497 0.00744
Po1 0.01021 -0.00405 0.00483
Po2 -0.03059 -0.00905 -0.00406
Po3 0.00201 -0.00318 -0.00092
Po4 0.00439 0.00620 -0.00281
Po5 0.00140 -0.00044 -0.00258
Po6 -0.00501 -0.00154 0.00481

Po2 moved by -0.01500 0.00000 0.00000; energy -114224.529618
K1 -0.00021 -0.00051 0.00101
K2 -0.00443 0.00060 -0.00007
As1 0.00149 -0.00724 0.00861
As2 -0.01426 -0.00497 -0.01049
Po1 -0.01092 0.00164 -0.00524
Po2 0.02997 0.00868 0.00710
Po3 -0.00288 0.00240 0.00021
Po4 -0.00325 -0.00372 0.00360
Po5 -0.00148 0.00077 -0.00063
Po6 0.00597 0.00235 -0.00411

Po2 moved by 0.00656 0.01349 0.00000; energy -114224.529436
K1 -0.00058 -0.00076 0.00020
K2 0.00208 0.00461 -0.00147
As1 0.00666 0.00707 -0.00118
As2 0.01074 0.01188 0.01444
Po1 0.00466 0.00143 0.00025
Po2 -0.02135 -0.03764 -0.00924
Po3 0.00129 0.00094 0.00097
Po4 0.00184 0.00984 -0.00307
Po5 0.00004 0.00377 -0.00269
Po6 -0.00539 -0.00115 0.00178

Po2 moved by -0.00656 -0.01349 0.00000; energy -114224.529445
K1 -0.00004 0.00000 0.00082
K2 -0.00161 -0.00378 0.00044
As1 -0.00468 -0.00697 0.00393
As2 -0.01258 -0.01182 -0.01753
Po1 -0.00579 -0.00396 -0.00084
Po2 0.02109 0.03735 0.01257
Po3 -0.00209 -0.00172 -0.00173
Po4 -0.00065 -0.00774 0.00407
Po5 -0.00013 -0.00337 -0.00042
Po6 0.00648 0.00200 -0.00131

Po2 moved by 0.00317 -0.00011 0.01466; energy -114224.529278
K1 0.00050 -0.00083 0.00158
K2 0.00097 0.00065 -0.00162
As1 -0.00223 0.00314 0.00584
As2 0.01721 0.01374 0.04858
Po1 -0.00141 -0.00183 -0.00418
Po2 -0.01131 -0.01035 -0.06614
Po3 -0.00158 -0.00214 0.00191
Po4 0.00341 0.00331 0.00045
Po5 -0.00067 -0.00078 0.00089
Po6 -0.00489 -0.00490 0.01269

Po2 moved by -0.00317 0.00011 -0.01466; energy -114224.529190
K1 -0.00108 0.00004 -0.00053
K2 -0.00035 0.00011 0.00062
As1 0.00394 -0.00315 -0.00302
As2 -0.02024 -0.01481 -0.05558
Po1 0.00070 -0.00069 0.00365
Po2 0.01227 0.01124 0.07345
Po3 0.00068 0.00140 -0.00251
Po4 -0.00228 -0.00086 0.00044
Po5 0.00061 0.00107 -0.00427
Po6 0.00574 0.00564 -0.01224

Po3 moved by 0.01500 0.00000 0.00000; energy -114224.529434
K1 -0.00048 0.00065 0.00117
K2 0.00645 -0.00399 -0.00306
As1 0.02746 0.02392 -0.00968
As2 -0.00328 0.00194 0.00309
Po1 -0.00016 0.00265 0.00242
Po2 0.00245 0.00051 -0.00003
Po3 -0.04781 -0.01714 -0.00339
Po4 0.00387 0.00185 0.00236
Po5 -0.00554 -0.00378 -0.00585
Po6 0.01704 -0.00661 0.01298

Po3 moved by -0.01500 0.00000 0.00000; energy -114224.529377
K1 -0.00016 -0.00142 -0.00016
K2 -0.00600 0.00490 0.00219
As1 -0.02543 -0.02326 0.01204
As2 0.00139 -0.00203 -0.00605
Po1 -0.00089 -0.00501 -0.00330
Po2 -0.00245 -0.00086 0.00332
Po3 0.04752 0.01574 0.00392
Po4 -0.00288 0.00049 -0.00147
Po5 0.00544 0.00408 0.00270
Po6 -0.01654 0.00736 -0.01318

Po3 moved by 0.00656 0.01349 0.00000; energy -114224.529184
K1 -0.00026 0.00013 0.00092
K2 0.00005 0.00221 0.00000
As1 0.03178 0.04780 -0.01921
As2 0.00381 0.00682 0.00194
Po1 0.00045 0.00121 0.00217
Po2 -0.00140 0.00271 -0.00021
Po3 -0.03685 -0.06929 0.00622
Po4 0.00519 0.01025 0.01413
Po5 -0.00422 -0.00227 -0.00796
Po6 0.00146 0.00045 0.00199

Po3 moved by -0.00656 -0.01349 0.00000; energy -114224.529198
K1 -0.00040 -0.00091 0.00012
K2 0.00058 -0.00150 -0.00101
As1 -0.02826 -0.04547 0.02032
As2 -0.00566 -0.00679 -0.00507
Po1 -0.00148 -0.00359 -0.00290
Po2 0.00147 -0.00301 0.00340
Po3 0.03446 0.06592 -0.00500
Po4 -0.00411 -0.00778 -0.01293
Po5 0.00407 0.00261 0.00474
Po6 -0.00068 0.00051 -0.00166

Po3 moved by 0.00317 -0.00011 0.01466; energy -114224.529323
K1 -0.00096 0.00108 0.00296
K2 -0.00045 0.00094 -0.00310
As1 -0.00537 -0.00689 0.01109
As2 -0.00106 -0.00228 -0.00280
Po1 0.00013 -0.00491 0.01134
Po2 -0.00002 0.00168 0.00361
Po3 -0.01362 0.00398 -0.07075
Po4 0.00192 0.01285 0.01886
Po5 0.00316 -0.00106 0.00905
Po6 0.01628 -0.00539 0.01972

Po3 moved by -0.00317 0.00011 -0.01466; energy -114224.529132
K1 0.00033 -0.00186 -0.00202
K2 0.00111 -0.00021 0.00213
As1 0.00759 0.00736 -0.00835
As2 -0.00074 0.00225 -0.00002
Po1 -0.00112 0.00236 -0.01223
Po2 0.00001 -0.00205 -0.00038
Po3 0.01344 -0.00570 0.07027
Po4 -0.00085 -0.00973 -0.01657
Po5 -0.00326 0.00148 -0.01224
Po6 -0.01651 0.00611 -0.02060
```

The force constants are Φ(iα, jβ) = −ΔF(jβ)/Δu(iα), with the forces at rest taken off. In the first cell the force on K1 changes by -0.02731 eV/Å along its shift, so its spring that way is 0.02731/0.015 = 1.821 eV/Å² from this one sense. The two senses are averaged, and symmetry supplies the other atoms.

An exact Φ is symmetric, and each row sums to zero over the atoms, since moving the whole crystal costs nothing. The raw one is asymmetric by 0.00037 eV/Å² in root mean square and 0.0019 at most, and its sums miss zero by up to 0.00051. Both faults were taken out. That repair, weighted by the masses and applied to a mode's eigenvector, measures the mode's noise, which is taken as no less than the root-mean-square asymmetry divided by the mode's mean mass, weighted by the squared displacements. For the lowest mode its size is 3.94e-06 eV/Å²/amu, which is worth 521.47 × √3.94e-06 = 1.0 cm⁻¹. A mode whose frequency is under its own noise can't be told from zero.

Each site's own block of Φ gives the springs that hold it when all other atoms stand still, and the frequencies at which it would rattle alone:

| Site | Atoms | Principal springs (eV/Å²) | Lone frequencies (cm⁻¹) |
| --- | --- | --- | --- |
| K1 | 2 | 0.59 1.01 1.94 | 64 84 116 |
| As1 | 2 | 5.93 6.61 8.63 | 147 155 177 |
| Po1 | 2 | 2.28 3.24 4.74 | 54 65 79 |
| Po2 | 2 | 1.62 2.63 4.94 | 46 59 80 |
| Po3 | 2 | 2.45 4.62 5.34 | 56 78 83 |

### The modes

Where an element has no stable isotope, one isotope's mass is used: Po-209. Dividing Φ by the square roots of the two masses gives the dynamical matrix, whose eigenvalues are the squared frequencies. Three are the crystal's rigid translations, which leaves 27 optical modes. The matrix was first split by the point group's representations, so that each mode has a label however close two frequencies lie. By symmetry the optical modes are 15Ag, allowed in Raman spectra alone; 12Au, allowed in infrared spectra alone.

For the highest mode the eigenvalue is 0.2216 eV/Å²/amu, and 521.47 × √0.2216 = 245.5 cm⁻¹. The number of atoms that take part is the inverse of the sum of the squares of their shares of the kinetic energy.

| Mode | cm⁻¹ | THz | Symmetry | Allowed in | Atoms taking part | Kinetic energy and motion |
| --- | --- | --- | --- | --- | --- | --- |
| 1 | 33.9 | 1.02 | Ag | Raman | 4.9 | Po 95% |
| 2 | 34.9 | 1.05 | Au | infrared | 7.2 | Po 79%, As 21% |
| 3 | 41.9 | 1.26 | Au | infrared | 7.0 | Po 74%, As 21% |
| 4 | 43.0 | 1.29 | Au | infrared | 6.5 | Po 89% |
| 5 | 45.6 | 1.37 | Ag | Raman | 4.6 | Po 83%, K 15% |
| 6 | 50.1 | 1.50 | Ag | Raman | 5.4 | Po 68%, K 30% |
| 7 | 51.2 | 1.53 | Au | infrared | 8.0 | Po 62%, As 32% |
| 8 | 54.4 | 1.63 | Ag | Raman | 7.0 | Po 81% |
| 9 | 55.4 | 1.66 | Ag | Raman | 7.4 | Po 86% |
| 10 | 58.4 | 1.75 | Au | infrared | 7.9 | Po 77% |
| 11 | 62.2 | 1.87 | Au | infrared | 7.4 | Po 60%, K 36% |
| 12 | 62.3 | 1.87 | Ag | Raman | 6.5 | Po 93% |
| 13 | 66.4 | 1.99 | Au | infrared | 5.4 | Po 54%, K 42% |
| 14 | 67.4 | 2.02 | Ag | Raman | 7.2 | Po 86% |
| 15 | 76.4 | 2.29 | Ag | Raman | 5.7 | K 52%, Po 47% |
| 16 | 82.7 | 2.48 | Au | infrared | 5.2 | K 54%, Po 36% |
| 17 | 85.5 | 2.56 | Ag | Raman | 5.9 | Po 59%, K 41% |
| 18 | 88.5 | 2.65 | Au | infrared | 6.4 | Po 66%, K 34% |
| 19 | 96.9 | 2.90 | Ag | Raman | 5.6 | Po 64%, K 35% |
| 20 | 105.3 | 3.16 | Ag | Raman | 2.8 | Po 99% |
| 21 | 119.9 | 3.59 | Au | infrared | 2.3 | K 92% |
| 22 | 120.3 | 3.61 | Ag | Raman | 2.5 | K 89% |
| 23 | 160.7 | 4.82 | Au | infrared | 2.9 | As 82%, Po 17%; shifts As₂ groups, stretching As–Po |
| 24 | 161.2 | 4.83 | Ag | Raman | 2.8 | As 83%, Po 16%; turns As₂ groups, stretching As–Po |
| 25 | 164.8 | 4.94 | Au | infrared | 3.3 | As 76%, Po 23%; shifts As₂ groups, stretching As–Po |
| 26 | 173.6 | 5.21 | Ag | Raman | 2.6 | As 87%; turns As₂ groups, stretching As–Po |
| 27 | 245.5 | 7.36 | Ag | Raman | 2.0 | As 100%; stretches As–As |

The eigenvectors of the lowest and highest modes follow, weighted by mass and of unit length, with one partner of any degenerate set:

| Atom | 34 cm⁻¹ (Ag) | 35 cm⁻¹ (Au) | 42 cm⁻¹ (Au) | 174 cm⁻¹ (Ag) | 246 cm⁻¹ (Ag) |
| --- | --- | --- | --- | --- | --- |
| K1 | 0.017 -0.065 -0.007 | 0.012 -0.032 -0.010 | 0.031 0.151 -0.010 | 0.070 0.011 0.044 | 0.005 0.004 0.023 |
| K2 | -0.017 0.065 0.007 | 0.012 -0.032 -0.010 | 0.031 0.151 -0.010 | -0.070 -0.011 -0.044 | -0.005 -0.004 -0.023 |
| As1 | -0.024 -0.057 0.124 | -0.217 0.231 0.054 | 0.079 -0.316 0.000 | -0.033 -0.154 0.641 | 0.562 -0.420 -0.075 |
| As2 | 0.024 0.057 -0.124 | -0.217 0.231 0.054 | 0.079 -0.316 0.000 | 0.033 0.154 -0.641 | -0.562 0.420 0.075 |
| Po1 | -0.121 -0.023 -0.217 | 0.248 -0.231 -0.030 | 0.158 0.347 -0.067 | 0.021 0.021 0.052 | -0.010 0.008 -0.004 |
| Po2 | -0.512 0.104 -0.108 | 0.248 -0.118 0.093 | 0.164 -0.040 -0.034 | 0.056 0.043 0.160 | 0.020 -0.009 0.006 |
| Po3 | -0.294 0.039 0.203 | -0.371 0.224 -0.090 | -0.382 -0.184 0.105 | 0.081 0.111 -0.066 | -0.022 0.013 0.011 |
| Po4 | 0.121 0.023 0.217 | 0.248 -0.231 -0.030 | 0.158 0.347 -0.067 | -0.021 -0.021 -0.052 | 0.010 -0.008 0.004 |
| Po5 | 0.512 -0.104 0.108 | 0.248 -0.118 0.093 | 0.164 -0.040 -0.034 | -0.056 -0.043 -0.160 | -0.020 0.009 -0.006 |
| Po6 | 0.294 -0.039 -0.203 | -0.371 0.224 -0.090 | -0.382 -0.184 0.105 | -0.081 -0.111 0.066 | 0.022 -0.013 -0.011 |

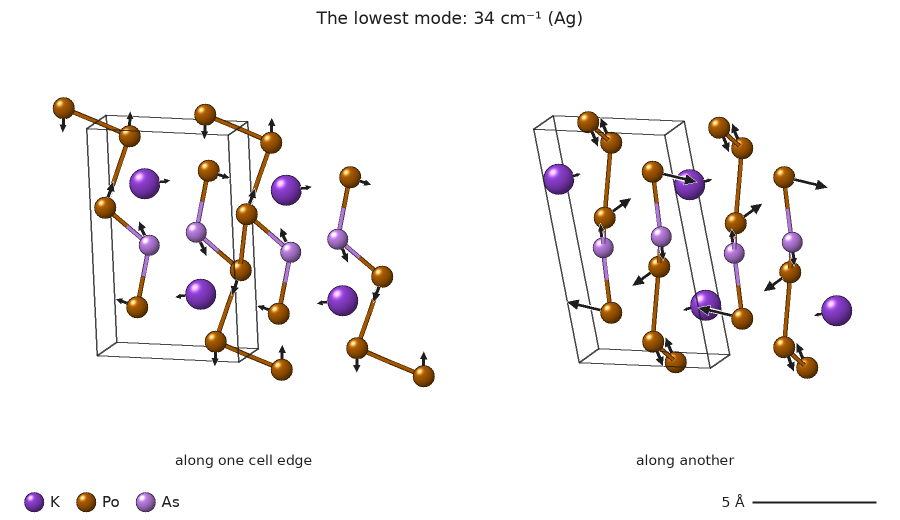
The lowest mode of polymorph S111 of KAsPo3, at 34 cm⁻¹ (Ag). Its kinetic energy and motion: Po 95%. The arrows give the atoms' displacements, much enlarged and seen along two edges of the cell. Those under 15% of the largest are left out.

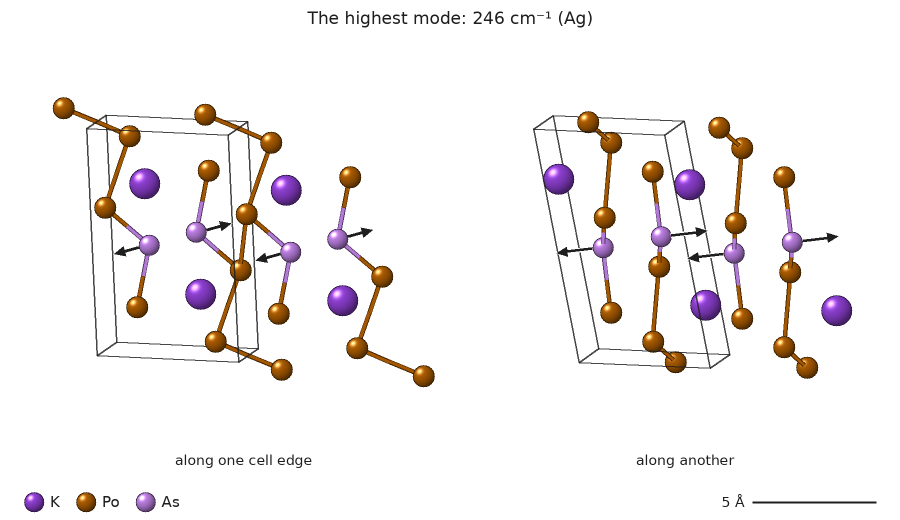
The highest mode of polymorph S111 of KAsPo3, at 246 cm⁻¹ (Ag). Its kinetic energy and motion: As 100%; stretches As–As. The arrows give the atoms' displacements, much enlarged and seen along two edges of the cell. Those under 15% of the largest are left out.

### Convergence and error bars

To test the settings, a mode was frozen in, by 0.03 Å for the atom that moves most, in both senses. The table has its normal coordinate Q in Å √amu, and the returned forces projected on it, in eV/(Å √amu). The frequency is 521.47 times the root of (F₋ − F₊)/2Q.

| Mode | k-mesh | Cutoff (eV) | Q | F₊ | F₋ | cm⁻¹ |
| --- | --- | --- | --- | --- | --- | --- |
| 34 cm⁻¹ (Ag) | 7×6×4 | 500 | 0.81303 | -0.003420 | 0.003456 | 33.91 |
| 34 cm⁻¹ (Ag) | 10×9×6 | 500 | 0.81303 | -0.002714 | 0.004173 | 33.94 |
| 34 cm⁻¹ (Ag) | 7×6×4 | 650 | 0.81303 | -0.003415 | 0.003457 | 33.90 |
| 246 cm⁻¹ (Ag) | 7×6×4 | 500 | 0.36798 | -0.072799 | 0.091438 | 246.34 |
| 246 cm⁻¹ (Ag) | 10×9×6 | 500 | 0.36798 | -0.074290 | 0.090353 | 246.65 |
| 246 cm⁻¹ (Ag) | 7×6×4 | 650 | 0.36798 | -0.072807 | 0.091440 | 246.35 |

So the mode at 34 cm⁻¹ (Ag) moves by 0.03 for the finer mesh, 0.01 for the higher cutoff, 0.01 for freezing the mode in place of single atoms and 0.02 for the noise in the force constants, which add in quadrature to ±0.1 cm⁻¹.

So the mode at 246 cm⁻¹ (Ag) moves by 0.30 for the finer mesh, 0.01 for the higher cutoff, 0.84 for freezing the mode in place of single atoms and 0.01 for the noise in the force constants, which add in quadrature to ±0.9 cm⁻¹.

The error bars are numerical, and rounded up. They leave out the functional's own error, which is usually the larger, and all effects of temperature.

### Against the learned potential

The search kept no frequencies for this cell, so they can't be compared.


```
Our DFT code, r²SCAN+rVV10, a relaxation of the cell and the atoms: 10 atoms (P-1 at rest), 7×6×4 k-points, 500 eV, 3.2 min on 16 CPU threads (Intel(R) Xeon(R) Processor)
Our DFT code, r²SCAN+rVV10, the forces and stress at rest: 10 atoms (P-1 at rest), 7×6×4 k-points, 500 eV, 81 s on 16 CPU threads (Intel(R) Xeon(R) Processor @ 2.50GHz)
Our DFT code, r²SCAN+rVV10, the forces of a displaced cell: 10 atoms (P-1 at rest), 7×6×4 k-points, 500 eV, 61 s (median of 14 runs) on 16 CPU threads (Intel(R) Xeon(R) Processor)
Our DFT code, r²SCAN+rVV10, the forces of a displaced cell: 10 atoms (P-1 at rest), 7×6×4 k-points, 500 eV, 122 s (median of 11 runs) on 16 CPU threads (Intel(R) Xeon(R) Processor @ 2.50GHz)
Our DFT code, r²SCAN+rVV10, the forces of a displaced cell: 10 atoms (P-1 at rest), 7×6×4 k-points, 500 eV, 56 s (median of 3 runs) on 16 CPU threads (Intel(R) Xeon(R) Processor @ 2.30GHz)
Our DFT code, r²SCAN+rVV10, the forces of a displaced cell: 10 atoms (P-1 at rest), 7×6×4 k-points, 500 eV, 82 s (median of 2 runs) on 16 CPU threads (Intel(R) Xeon(R) Processor @ 2.70GHz)
Our DFT code, r²SCAN+rVV10, the forces of a frozen mode: 10 atoms (P-1 at rest), 7×6×4 k-points, 500 eV, 45 s on 16 CPU threads (Intel(R) Xeon(R) Processor)
Our DFT code, r²SCAN+rVV10, the forces of a frozen mode: 10 atoms (P-1 at rest), 7×6×4 k-points, 500 eV, 84 s (median of 3 runs) on 16 CPU threads (Intel(R) Xeon(R) Processor @ 2.50GHz)
Our DFT code, r²SCAN+rVV10, the forces of a frozen mode: 10 atoms (P-1 at rest), 10×9×6 k-points, 500 eV, 3.2 min (median of 4 runs) on 16 CPU threads (Intel(R) Xeon(R) Processor @ 2.50GHz)
Our DFT code, r²SCAN+rVV10, the forces of a frozen mode: 10 atoms (P-1 at rest), 7×6×4 k-points, 650 eV, 110 s (median of 2 runs) on 16 CPU threads (Intel(R) Xeon(R) Processor @ 2.50GHz)
Our DFT code, r²SCAN+rVV10, the forces of a frozen mode: 10 atoms (P-1 at rest), 7×6×4 k-points, 650 eV, 53 s (median of 2 runs) on 16 CPU threads (Intel(R) Xeon(R) Processor)
```

### Limits

Only Γ was calculated, so these modes say nothing of distortions that enlarge the cell. They are harmonic, at 0 K.

## Isotope shifts of the vibrations: polymorph S111 of KAsPo3

The modes are from r²SCAN+rVV10, in our DFT code. The log of the vibrations tells of the occupations.

Changing an isotope changes the masses and leaves the force constants alone, so the shifts show which atoms each line belongs to. The dynamical matrix was built again from the force constants that were calculated for the vibrations at Γ, with each of the elements below in turn given another mass, and modes were paired by the overlap of their eigenvectors. A star marks a pair whose squared overlap is under 0.7, where the new mass mixes neighbouring modes and the shift means little. The masses are physical constants.

| Element | Usual mass (amu) | Substituted mass (amu) |
| --- | --- | --- |
| K | 39.098 | 40.962 |

| cm⁻¹ | Symmetry | K's share (%), and shift with ⁴¹K (cm⁻¹) |
| --- | --- | --- |
| 33.9 | Ag | 1, -0.01 |
| 34.9 | Au | 0, 0.00 |
| 41.9 | Au | 5, -0.05 |
| 43.0 | Au | 1, -0.01 |
| 45.6 | Ag | 15, -0.17 |
| 50.1 | Ag | 30, -0.37 |
| 51.2 | Au | 5, -0.07 |
| 54.4 | Ag | 12, -0.15 |
| 55.4 | Ag | 9, -0.11 |
| 58.4 | Au | 12, -0.20 |
| 62.2 | Au | 36, -0.56 |
| 62.3 | Ag | 3, -0.05 |
| 66.4 | Au | 42, -0.57 |
| 67.4 | Ag | 10, -0.16 |
| 76.4 | Ag | 52, -0.90 |
| 82.7 | Au | 54, -1.12 |
| 85.5 | Ag | 41, -0.83 |
| 88.5 | Au | 34, -0.59 |
| 96.9 | Ag | 35, -0.74 |
| 105.3 | Ag | 1, -0.02 |
| 119.9 | Au | 92, -2.55 |
| 120.3 | Ag | 89, -2.44 |
| 160.7 | Au | 1, -0.03 |
| 161.2 | Ag | 1, -0.03 |
| 164.8 | Au | 1, -0.03 |
| 173.6 | Ag | 1, -0.05 |
| 245.5 | Ag | 0, -0.01 |

For a small change of mass, or a mode that the element dominates, and unless the mode mixes with a near one of its own symmetry, a shift is close to ω[√(1 − s(1 − m/m′)) − 1], where m and m′ are the two masses and s is the element's share of the kinetic energy. That is exact for a diatomic molecule, and for any mode to first order in the change of mass. For the mode at 120 cm⁻¹ (Au) with ⁴¹K that is 119.9 × [√(1 − 0.923 × 0.0455) − 1] = -2.54 cm⁻¹, against -2.55 from the whole matrix. The shifts are harmonic, and leave out the change of volume and the disorder of a mixture of isotopes.

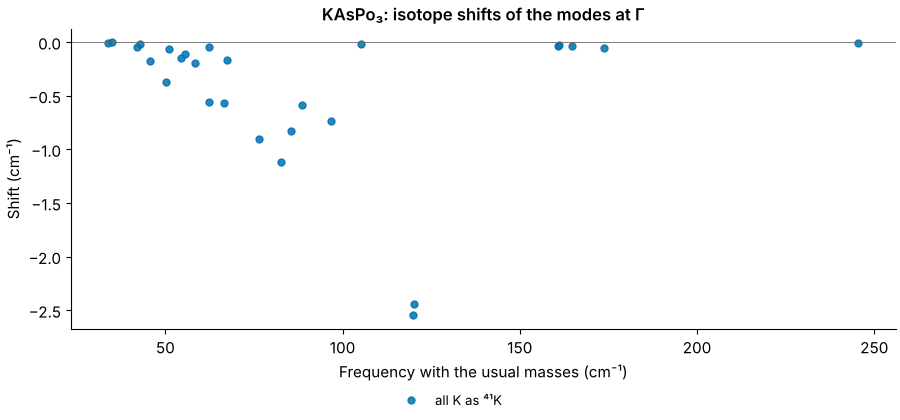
How far each real mode at Γ of polymorph S111 of KAsPo3 moves when all atoms of one element are given another isotope's mass.

## Thermal conductivity of the lattice of polymorph S111

The potential here is PET-MAD (pet-mad-s v1.6.0), an open one that learned r²SCAN and covers these elements. It has no spin–orbit coupling, and no bar covers that. Po is given a mass of 208.98, and the heat and damage of radioactive decay are left out.

Phonons carry heat in two ways. Each mode travels as a particle until it is scattered, which gives κ = Σ c·v·v·τ/V from its heat capacity c, group velocity v and lifetime τ. Where branches lie closer together than their widths, heat also passes between them like a wave. That second part, the coherence, comes from the terms of the Green–Kubo formula that join two different branches at one wave vector, each weighted by a Lorentzian of their difference in frequency with the sum of their widths. It is negligible in simple crystals, but its share grows with temperature, and it can dominate in large or soft cells. Both need the modes' widths, and so the cubic part of the energy.

### Polymorph S111

The structure (10 atoms in the primitive cell) is at rest in the potential, and its harmonic constants come from a supercell of 130 atoms.

#### How anharmonic it is

Six supercells were drawn at each temperature from the harmonic phonons' own distribution of displacements, with zero-point motion and without modes under 0.3 THz. The measure is the rms of the force that the harmonic constants miss, over the rms of the whole force. Perturbation theory is taken here to be rough where that passes 0.4.

| T (K) | All atoms | K | As | Po |
| --- | --- | --- | --- | --- |
| 100 | 0.209 | 0.261 | 0.189 | 0.217 |
| 300 | 0.372 | 0.557 | 0.275 | 0.388 |
| 600 | 0.601 | 0.796 | 0.536 | 0.580 |

#### Third-order force constants

Each atom of the primitive cell was moved by ±0.03 Å along each axis, together with each atom within 6.92 Å of it, in a supercell of 80 atoms. That took 11,952 supercells. From the force F on a third atom, Φ = −[F(+,+) − F(+,−) − F(−,+) + F(−,−)]/(4h²), where h is the step. The constants were kept for the 5,728 ordered sets of three atoms, the first in the primitive cell, that all lie within that range of one another. They should not depend on the order of the three, and averaging over the orders changed them by 1.17%. They should also sum to zero over any one atom, since moving the whole crystal costs nothing. The cut-off breaks that rule slightly, and restoring it changed them by 3.39%.

#### Widths

A mode decays into two others, or merges with one, at a rate given by the golden rule, and its width is that rate over 2π. The sum runs over a mesh of 924 wave vectors, of which 463 are distinct, with tetrahedra for the conservation of energy. Natural isotopes add a width that doesn't depend on temperature. Widths here are full widths in THz, and a lifetime is τ = 1/(2π × width). These are the optical modes at Γ. The rule fails for a mode that is wider than its frequency, and overstates the isotopes' width in a flat branch. No separate long-range electric term is added to the phonons, so the splitting of longitudinal from transverse optical modes is missing at Γ and rough near it.

| Mode | THz | Width at 100 K | 300 K | 600 K | From isotopes | Lifetime at 300 K (ps) |
| --- | --- | --- | --- | --- | --- | --- |
| 4 | 0.87 | 0.2222 | 0.6701 | overdamped | 0.0000 | 0.238 |
| 5 | 0.94 | 0.2737 | 0.8272 | overdamped | 0.0001 | 0.192 |
| 6 | 1.02 | 0.2872 | 0.8665 | overdamped | 0.0002 | 0.184 |
| 7 | 1.13 | 0.8158 | overdamped | overdamped | 0.0001 | overdamped |
| 8 | 1.14 | 0.5498 | overdamped | overdamped | 0.0000 | overdamped |
| 9 | 1.27 | 0.9693 | overdamped | overdamped | 0.0001 | overdamped |
| 10 | 1.45 | 0.0766 | 0.2314 | 0.4630 | 0.0000 | 0.688 |
| 11 | 1.54 | 0.2070 | 0.6206 | 1.2412 | 0.0001 | 0.256 |
| 12 | 1.59 | 0.0574 | 0.1732 | 0.3465 | 0.0000 | 0.919 |
| 13 | 1.60 | 0.1159 | 0.3518 | 0.7044 | 0.0001 | 0.452 |
| 14 | 1.72 | 0.1233 | 0.3700 | 0.7400 | 0.0001 | 0.430 |
| 15 | 1.76 | 0.2462 | 0.7325 | 1.4640 | 0.0001 | 0.217 |
| 16 | 1.99 | 0.2718 | 0.8061 | 1.6106 | 0.0000 | 0.197 |
| 17 | 2.01 | 0.1064 | 0.3173 | 0.6343 | 0.0001 | 0.501 |
| 18 | 2.02 | 0.1297 | 0.3985 | 0.7996 | 0.0003 | 0.399 |
| 19 | 2.11 | 0.1040 | 0.3110 | 0.6218 | 0.0001 | 0.512 |
| 20 | 2.16 | 0.2576 | 0.7641 | 1.5266 | 0.0010 | 0.208 |
| 21 | 2.26 | 0.0936 | 0.2793 | 0.5583 | 0.0000 | 0.570 |
| 22 | 2.50 | 0.0716 | 0.2139 | 0.4276 | 0.0000 | 0.744 |
| 23 | 2.81 | 0.0696 | 0.2048 | 0.4089 | 0.0000 | 0.777 |
| 24 | 3.61 | 0.0702 | 0.2017 | 0.4018 | 0.0519 | 0.627 |
| 25 | 3.64 | 0.0628 | 0.1797 | 0.3578 | 0.1190 | 0.533 |
| 26 | 4.17 | 0.0199 | 0.0572 | 0.1140 | 0.0000 | 2.78 |
| 27 | 4.22 | 0.0150 | 0.0437 | 0.0871 | 0.0000 | 3.64 |
| 28 | 4.63 | 0.0164 | 0.0498 | 0.0998 | 0.0000 | 3.19 |
| 29 | 4.71 | 0.0216 | 0.0668 | 0.1341 | 0.0000 | 2.38 |
| 30 | 6.73 | 0.0387 | 0.1010 | 0.1989 | 0.0000 | 1.58 |

Over the whole mesh at 300 K, with the branches numbered by frequency and the means weighted by heat capacity:

| Branch | Mean THz | Heat capacity (kJ/(m³ K)) | Mean speed (km/s) | Mean width (THz) | Particle conductivity (mW/(m K)) |
| --- | --- | --- | --- | --- | --- |
| 1 | 0.38 | 31.9 | 1.223 | overdamped | 18.0 |
| 2 | 0.54 | 34.4 | 0.893 | overdamped | 9.5 |
| 3 | 0.68 | 34.6 | 0.643 | overdamped | 4.6 |
| 4 | 0.80 | 34.6 | 0.509 | overdamped | 1.2 |
| 5 | 0.91 | 34.6 | 0.492 | overdamped | 0.9 |
| 6 | 1.01 | 34.6 | 0.416 | 0.9681 | 0.6 |
| 7 | 1.09 | 34.6 | 0.417 | 0.7183 | 0.8 |
| 8 | 1.18 | 34.6 | 0.427 | 0.8479 | 0.8 |
| 9 | 1.26 | 34.5 | 0.362 | 0.8465 | 0.6 |
| 10 | 1.35 | 34.5 | 0.411 | 0.6946 | 0.8 |
| 11 | 1.44 | 34.5 | 0.367 | 0.8045 | 0.5 |
| 12 | 1.53 | 34.5 | 0.339 | 0.6503 | 0.5 |
| 13 | 1.60 | 34.5 | 0.357 | 0.5839 | 0.6 |
| 14 | 1.70 | 34.4 | 0.300 | 0.4369 | 0.5 |
| 15 | 1.78 | 34.4 | 0.345 | 0.4585 | 0.7 |
| 16 | 1.88 | 34.4 | 0.340 | 0.5682 | 0.5 |
| 17 | 1.96 | 34.4 | 0.288 | 0.5097 | 0.4 |
| 18 | 2.03 | 34.4 | 0.246 | 0.4028 | 0.4 |
| 19 | 2.12 | 34.3 | 0.232 | 0.4561 | 0.3 |
| 20 | 2.19 | 34.3 | 0.243 | 0.4607 | 0.3 |
| 21 | 2.35 | 34.3 | 0.231 | 0.3029 | 0.4 |
| 22 | 2.51 | 34.2 | 0.272 | 0.2062 | 0.8 |
| 23 | 2.73 | 34.1 | 0.237 | 0.1882 | 0.6 |
| 24 | 3.60 | 33.7 | 0.074 | 0.2380 | 0.0 |
| 25 | 3.65 | 33.7 | 0.061 | 0.2466 | 0.0 |
| 26 | 4.20 | 33.4 | 0.103 | 0.0483 | 0.5 |
| 27 | 4.26 | 33.3 | 0.079 | 0.0425 | 0.3 |
| 28 | 4.61 | 33.1 | 0.084 | 0.0591 | 0.2 |
| 29 | 4.71 | 33.1 | 0.057 | 0.0713 | 0.1 |
| 30 | 6.74 | 31.5 | 0.037 | 0.1015 | 0.0 |

The heat capacity comes to 1.02 MJ/(m³ K), and the last column to 0.0457 W/(m K). The mean mode moves at 0.34 km/s. Weighted by the particle conductivity, the median speed is 1.44 km/s, the median lifetime 0.90 ps and the median mean free path 1.1 nm.

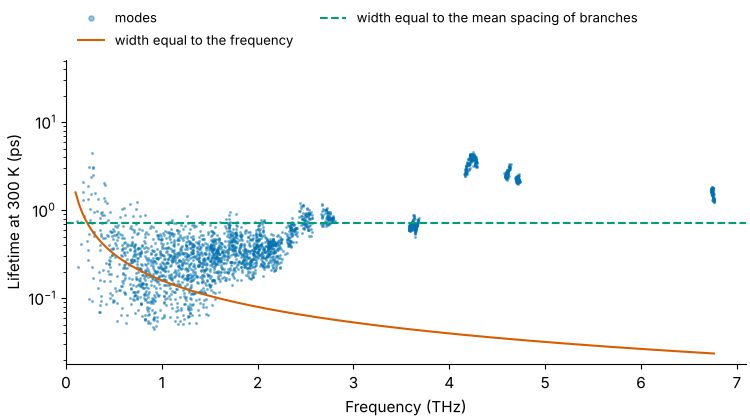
The lifetimes at 300 K of 2,500 modes of S111, picked at random from the mesh's distinct wave vectors. Modes below the dashed line overlap their neighbours, as do some above it where branches crowd. Below the solid line a mode would hardly oscillate, and 298 of those drawn lie there.

#### The conductivity

Conductivities are in W/(m K). x, y and z are the Cartesian axes in which the conventional cell's unit vectors are a = (0.997, 0.056, −0.054), b = (0.525, 0.850, 0.031), c = (0.171, 0.066, 0.983).

| T (K) | xx | yy | zz | yz | xz | xy | Mean as particles | Mean between branches | Mean in total | Width ÷ frequency, capped at 100%, mean by heat capacity |
| --- | --- | --- | --- | --- | --- | --- | --- | --- | --- | --- |
| 50 | 0.225 | 0.437 | 0.400 | −0.112 | −0.022 | 0.138 | 0.267 | 0.087 | 0.354 | 9.4% |
| 100 | 0.156 | 0.286 | 0.276 | −0.055 | −0.005 | 0.088 | 0.136 | 0.104 | 0.239 | 15.8% |
| 150 | 0.132 | 0.233 | 0.231 | −0.036 | 0.001 | 0.069 | 0.091 | 0.108 | 0.199 | 21.5% |
| 200 | 0.119 | 0.204 | 0.208 | −0.026 | 0.003 | 0.059 | 0.068 | 0.109 | 0.177 | 26.6% |
| 300 | 0.106 | 0.174 | 0.181 | −0.015 | 0.005 | 0.047 | 0.046 | 0.108 | 0.154 | 34.9% |
| 400 | 0.100 | 0.157 | 0.166 | −0.010 | 0.006 | 0.040 | 0.034 | 0.107 | 0.141 | 41.4% |
| 500 | 0.096 | 0.146 | 0.156 | −0.007 | 0.006 | 0.035 | 0.027 | 0.105 | 0.133 | 46.9% |
| 600 | 0.094 | 0.139 | 0.148 | −0.005 | 0.006 | 0.031 | 0.023 | 0.104 | 0.127 | 51.5% |
| 750 | 0.091 | 0.131 | 0.140 | −0.003 | 0.006 | 0.026 | 0.018 | 0.103 | 0.121 | 57.2% |
| 900 | 0.090 | 0.126 | 0.134 | −0.002 | 0.005 | 0.023 | 0.015 | 0.101 | 0.117 | 61.8% |

At 300 K the principal values are 0.0804, 0.177 and 0.204, and the terms between branches give 70% of the mean. From 300 to 600 K the mean goes as T to the power −0.28, where particles with a classical heat capacity would give −1. The value at 50 K hangs on few modes, and is the least sure.

With the heat capacity C, the mean conductivity gives the diffusivity κ/C, which sets how fast a change of temperature spreads, and the effusivity √(κC), which sets how much heat a surface takes up.

| T (K) | κ (W/(m K)) | C (MJ/(m³ K)) | Diffusivity (mm²/s) | Effusivity (W √s/(m² K)) |
| --- | --- | --- | --- | --- |
| 100 | 0.239 | 0.920 | 0.260 | 470 |
| 300 | 0.154 | 1.02 | 0.151 | 400 |
| 600 | 0.127 | 1.03 | 0.123 | 360 |

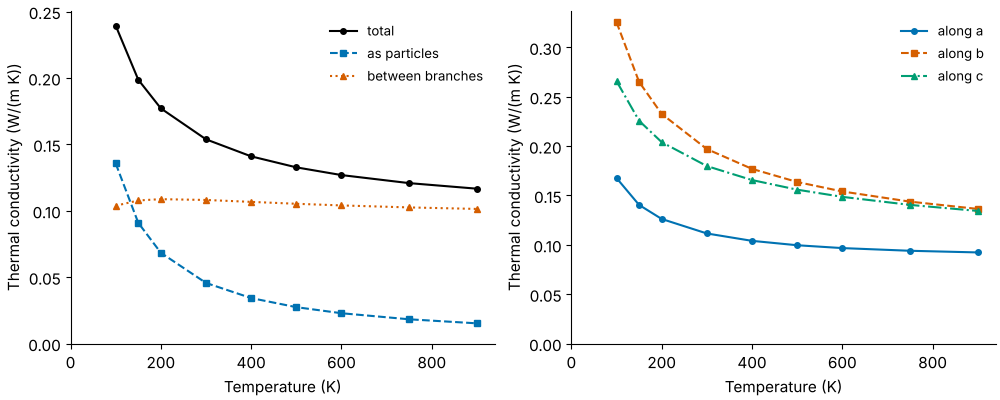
The lattice's thermal conductivity of S111, from the first run (on a mesh, with Lorentzian lines), as the mean over directions with its two parts (left), and in total along the conventional cell's axes (right).

#### Which phonons carry it

| Frequency (THz) | Particle conductivity at 300 K (mW/(m K)) |
| --- | --- |
| 0.00 to 0.34 | 18.0 |
| 0.34 to 0.68 | 13.5 |
| 0.68 to 1.01 | 3.2 |
| 1.01 to 1.35 | 2.9 |
| 1.35 to 1.69 | 2.1 |
| 1.69 to 2.03 | 2.1 |
| 2.03 to 2.37 | 1.0 |
| 2.37 to 2.71 | 1.0 |
| 2.71 to 3.04 | 0.5 |
| 3.04 to 3.38 | 0.0 |
| 3.38 to 3.72 | 0.1 |
| 3.72 to 4.06 | 0.0 |
| 4.06 to 4.40 | 0.8 |
| 4.40 to 4.74 | 0.3 |
| 4.74 to 5.07 | 0.0 |
| 5.07 to 5.41 | 0.0 |
| 5.41 to 5.75 | 0.0 |
| 5.75 to 6.09 | 0.0 |
| 6.09 to 6.43 | 0.0 |
| 6.43 to 6.76 | 0.0 |

| Mean free path up to (nm) | Share of the particle conductivity |
| --- | --- |
| 0.060 | 1.5% |
| 0.12 | 7.0% |
| 0.24 | 19.2% |
| 0.48 | 34.0% |
| 0.96 | 46.1% |
| 1.9 | 58.0% |
| 3.9 | 75.5% |
| 7.7 | 93.6% |

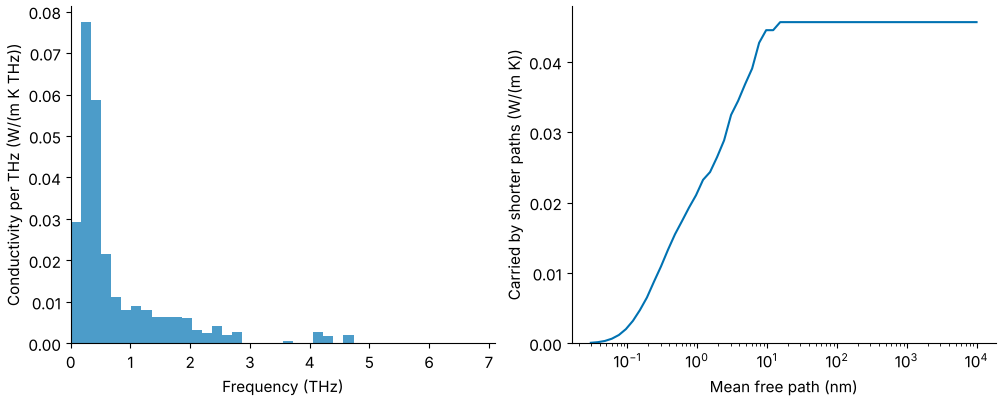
Which phonons of S111 carry the particle part of the conductivity at 300 K, by frequency (left) and accumulated over mean free path (right). Half of it comes from under 0.4 THz, and half from paths shorter than 1.1 nm.

Walls a distance L apart add a rate of about v/L to each mode. This is the mean conductivity with them, taking the terms between branches as unchanged, beside that of an isotopically pure crystal.

| T (K) | Large crystal | L = 10 nm | L = 30 nm | L = 100 nm | L = 1,000 nm | No isotopes |
| --- | --- | --- | --- | --- | --- | --- |
| 100 | 0.239 | 0.195 | 0.216 | 0.230 | 0.238 | 0.239 |
| 300 | 0.154 | 0.146 | 0.151 | 0.153 | 0.154 | 0.154 |
| 600 | 0.127 | 0.125 | 0.126 | 0.127 | 0.127 | 0.127 |

#### Convergence

At 300 K, as means over directions in W/(m K):

| Run | Wave vectors | Range of the constants (Å) | As particles | Between branches | Total |
| --- | --- | --- | --- | --- | --- |
| Main | 924 | 6.92 | 0.046 | 0.108 | 0.154 |
| Coarser mesh | 360 | 6.92 | 0.045 | 0.108 | 0.153 |
| Coarser mesh and shorter range | 360 | 5.70 | 0.082 | 0.112 | 0.194 |

The potential was tested against r²SCAN+rVV10 in a cell of 20 atoms of S111, at rest and with every atom moved at random by about 0.06 Å along each axis, one way and then the opposite way. The part of the forces that changes sign is harmonic, and the part that keeps its sign is anharmonic.

| Part | DFT's rms force (eV/Å) | The potential's over DFT's, by least squares | Rms miss |
| --- | --- | --- | --- |
| Harmonic | 0.3172 | 0.87 | 17% |
| Anharmonic | 0.0730 | 0.93 | 27% |

The runs' differences give an error bar on the mean at 300 K. Where the finer mesh gives more, what a mesh misses is taken to go as its spacing. The particle part goes as the harmonic constants to the power 3.5, over the square of the cubic ones, and the coherence roughly as the root of the harmonic ones. Scaling each set to match DFT's forces gives the last two rows.

| Source | Arithmetic | Change (W/(m K)) |
| --- | --- | --- |
| Mesh, carried on to an endless one | (0.154 − 0.153)/(∛(924/360) − 1) | 0.003 |
| Range of the constants | 0.194 − 0.153 | 0.041 |
| The potential against DFT, in the particle part | 0.046 × (0.93²/0.87^3.5 − 1) | 0.019 |
| The potential against DFT, in the coherence | 0.108 × (1/√0.87 − 1) | 0.008 |

The root of the sum of their squares is 0.046 W/(m K).

A finite mesh misses the longest sound waves, and relaxation times treat collisions that keep the crystal momentum as if they resisted the flow. Both tend to make the value too low, and leaving out four-phonon scattering and defects makes it too high.

### The polymorph's values

At 300 K the mean is 0.15 ± 0.05 W/(m K). That bar is the mean's alone, and covers the mesh and the range of the third-order constants, and the potential's difference from DFT. It doesn't cover the harmonic supercell's size, four-phonon scattering, the shift of frequencies with temperature or defects, which may matter more.

At 300 K S111 conducts 0.112, 0.197 and 0.180 W/(m K) along its conventional axes a, b and c. Half of its particle part comes from mean free paths under 1.1 nm, and grains of 30 nm would bring the mean down to 0.151 W/(m K).

In S111 a shorter range for the third-order constants changes the value by 27%, so it isn't converged in that range. In S111 the modes' widths at 300 K average 35% of their frequencies, counting none as over 100%, and modes wider than their frequency hold 12.1% of the heat capacity. The theory takes the widths to be small, so the value is far rougher than its bar. This is the lattice's part alone. If it is a metal, as in the DFT that relaxed it, the electrons carry heat too and scatter the phonons, and both are left out. For these phonons DFT's structure of S111 was relaxed afresh in PET-MAD, which changed it by 8.8% in volume and up to 0.41 Å in an atom's place. The phonons are those of the result, which can differ from the search's structure too. As relaxed in the potential, S111 has only the symmetry P1 within the tolerance used, so tensors' entries that DFT's P-1 forbids, and small differences between its equal sites, shouldn't be trusted. This potential isn't exactly invariant under rotation, so that need not be a real distortion. With the force constants interpolated between the supercell's own wave vectors, S111 has imaginary modes down to 0.35i THz, which are left out of any sum that meets them. At q = (−1/5, 0, 0) in the conventional cell's reciprocal axes, interpolation gives 0.35i THz, and a supercell that holds that wave vector gives 0.14 THz. So that mode is an artefact of the interpolation. False softness tends to overstate the atoms' thermal motion, and makes other values that hang on the lowest modes less sure. In S111 60% of the rms force at 600 K isn't harmonic, so its values at that temperature and above are rough. For K in S111 56% of the rms force isn't harmonic at 300 K, so that element's motion is rough from there. No separate long-range electric term is added to the phonons, so the splitting of longitudinal from transverse optical modes is missing at Γ and rough near it. The values are for a perfect crystal, and assume that the phase survives at each temperature.

Further known sources of error: the Lorentzian lines, which overstate the terms between branches.

## Powder patterns and thermal motion of polymorph S111

DFT here is VASP in r²SCAN+rVV10.

The potential here is PET-MAD (pet-mad-s v1.6.0), an open one that learned r²SCAN and covers these elements. It has no spin–orbit coupling, and no bar covers that. Po is given a mass of 208.98, and the heat and damage of radioactive decay are left out.

A powder pattern is how a laboratory would recognise the phase. The lines' places follow from the cell by Bragg's law, λ = 2d sin θ, and their strengths from the structure factor F = Σ f·exp(−2π² g·U·g)·exp(2πi g·r), summed over the atoms. Here g is the reciprocal vector of length 1/d, r an atom's place, U its tensor of mean square displacements, and f its scattering strength. For X-rays f starts at the atomic number and falls with sin θ/λ, and for neutrons it's a fixed length, which doesn't grow with the atomic number. Both come from standard tables for neutral, natural atoms. The wavelength is set to λ = 1.5406 Å (copper Kα₁) throughout.

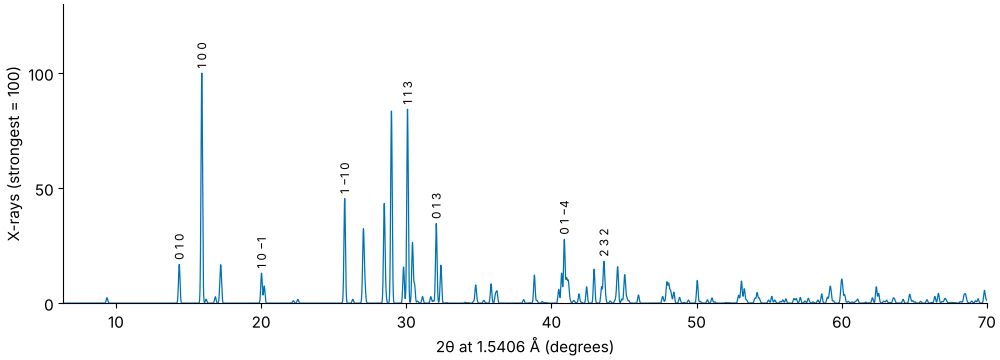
The calculated powder pattern of S111, for X-rays. Lines are given a full width of 0.12°, and some strong peaks are labelled, in the conventional cell of S111, by the reflection that adds the most at their top.

### Polymorph S111

DFT's static cell, in P-1, has a = 6.308, b = 6.853 and c = 9.636 Å, with α = 85.1°, β = 77.8° and γ = 64.1°. No thermal expansion could be calculated for it, so that cell is used, and a warm sample's lines would shift.

#### Thermal motion

An atom of mass m has U = Σ E·e·e*/(m·ω²), averaged over the mesh's wave vectors and summed over the branches, where E is a mode's energy with its zero-point part and e the atom's part of its eigenvector. These come from PET-MAD's harmonic phonons, on a mesh of 14×14×8. A finite mesh misses a little of the longest waves' motion. At 300 K the distinct sites have the following, in Å², with B = 8π²U for the mean.

| Element and Wyckoff letter | x | y | z | Least U | Middle | Greatest | Mean U | B |
| --- | --- | --- | --- | --- | --- | --- | --- | --- |
| K i | 0.0494 | 0.6168 | 0.2335 | 0.0349 | 0.0767 | 0.2328 | 0.1148 | 9.07 |
| As i | 0.7072 | 0.3609 | 0.4799 | 0.0245 | 0.0291 | 0.0492 | 0.0343 | 2.71 |
| Po i | 0.5345 | 0.7758 | 0.0571 | 0.0235 | 0.0375 | 0.0513 | 0.0375 | 2.96 |
| Po i | 0.2747 | 0.7423 | 0.7943 | 0.0266 | 0.0345 | 0.0383 | 0.0331 | 2.62 |
| Po i | 0.5961 | 0.0451 | 0.6293 | 0.0217 | 0.0305 | 0.0510 | 0.0344 | 2.72 |

| T (K) | Mean U of K | Mean U of As | Mean U of Po |
| --- | --- | --- | --- |
| 0 | 0.0086 | 0.0027 | 0.0020 |
| 100 | 0.0392 | 0.0119 | 0.0118 |
| 200 | 0.0768 | 0.0230 | 0.0234 |
| 300 | 0.1148 | 0.0343 | 0.0350 |
| 400 | 0.1529 | 0.0456 | 0.0466 |
| 600 | 0.2291 | 0.0683 | 0.0699 |
| 900 | 0.3436 | 0.1024 | 0.1048 |

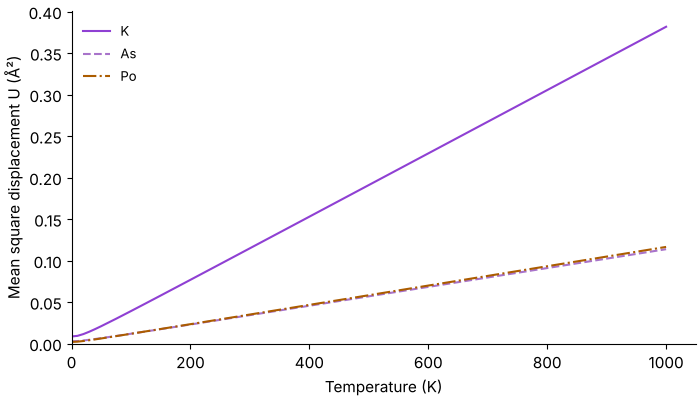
The harmonic mean square displacement along one direction in S111, averaged over directions and over each element's atoms. What remains at 0 K is zero-point motion.

#### The strongest X-ray line, worked through

For 1 0 0, d = 5.5649 Å, so 2θ = 15.91° and sin θ/λ = 0.0898 per Å. Each element's sum is over its atoms in the calculated cell of 10, and holds their phases and thermal factors.

| Element | f (electrons) | Sum, real part | Imaginary part |
| --- | --- | --- | --- |
| K | 17.03 | 1.849 | 0.000 |
| As | 30.91 | −0.518 | 0.000 |
| Po | 80.14 | −3.792 | 0.000 |

Adding f times each sum gives |F| = 288.4 electrons. The line's strength is |F|² times the number of equivalent reflections, 2, times the Lorentz and polarisation factor (1 + cos²2θ)/(sin²θ·cos θ) = 101.4.

#### Lines

From 2θ = 3.1° to 70°, 130 distinct reflections reach 1% of the strongest for X-rays. Reflections that overlap are listed apart.

| h k l | d (Å) | 2θ (°) | Equivalents | X-ray F (electrons) | X-ray strength (strongest = 100) |
| --- | --- | --- | --- | --- | --- |
| 0 0 1 | 9.4185 | 9.38 | 2 | 25.9 | 2.4 |
| 0 1 0 | 6.1624 | 14.36 | 2 | 106.4 | 16.8 |
| 1 0 0 | 5.5649 | 15.91 | 2 | 288.4 | 100.0 |
| 1 1 0 | 5.4628 | 16.21 | 2 | 38.4 | 1.7 |
| 1 0 1 | 5.2586 | 16.85 | 2 | 51.0 | 2.8 |
| 1 1 1 | 5.1540 | 17.19 | 2 | 98.0 | 9.9 |
| 0 1 1 | 5.1386 | 17.24 | 2 | 94.6 | 9.1 |
| 1 0 −1 | 4.4295 | 20.03 | 2 | 131.5 | 13.0 |
| 1 1 −1 | 4.3887 | 20.22 | 2 | 100.5 | 7.4 |
| 1 0 2 | 3.9974 | 22.22 | 2 | 42.1 | 1.1 |
| 1 1 2 | 3.9427 | 22.53 | 2 | 52.7 | 1.6 |
| 1 −1 0 | 3.4557 | 25.76 | 2 | 320.3 | 45.5 |
| 1 −1 1 | 3.3836 | 26.32 | 2 | 59.6 | 1.5 |
| 1 2 1 | 3.3006 | 26.99 | 2 | 82.5 | 2.7 |
| 1 0 −2 | 3.2936 | 27.05 | 2 | 273.9 | 30.0 |
| 1 1 −2 | 3.2813 | 27.15 | 2 | 138.2 | 7.6 |
| 2 1 1 | 3.1311 | 28.48 | 2 | 344.4 | 42.5 |
| −1 1 1 | 3.1208 | 28.58 | 2 | 111.4 | 4.4 |
| 2 1 0 | 3.0821 | 28.95 | 2 | 54.5 | 1.0 |
| 0 2 0 | 3.0812 | 28.95 | 2 | 156.2 | 8.4 |
| 1 2 −1 | 3.0782 | 28.98 | 2 | 467.3 | 75.4 |
| 1 0 3 | 2.9942 | 29.82 | 2 | 219.8 | 15.7 |
| 1 −1 2 | 2.9683 | 30.08 | 2 | 243.1 | 18.8 |
| 1 1 3 | 2.9675 | 30.09 | 2 | 454.0 | 65.7 |
| 0 2 −1 | 2.9352 | 30.43 | 2 | 290.1 | 26.2 |
| 0 2 1 | 2.9219 | 30.57 | 2 | 161.3 | 8.0 |
| 2 1 2 | 2.8714 | 31.12 | 2 | 99.1 | 2.9 |
| 2 0 1 | 2.8213 | 31.69 | 2 | 99.4 | 2.8 |
| 0 1 3 | 2.7887 | 32.07 | 2 | 352.7 | 34.5 |
| 2 2 1 | 2.7625 | 32.38 | 2 | 60.9 | 1.0 |
| 2 1 −1 | 2.7620 | 32.39 | 2 | 238.7 | 15.5 |
| 2 2 2 | 2.5770 | 34.79 | 2 | 183.6 | 7.8 |
| 2 0 −1 | 2.5380 | 35.34 | 2 | 70.1 | 1.1 |
| 2 2 −1 | 2.5033 | 35.84 | 2 | 195.7 | 8.4 |
| 1 −1 3 | 2.4830 | 36.15 | 2 | 130.5 | 3.6 |
| 2 1 3 | 2.4760 | 36.25 | 2 | 151.2 | 4.9 |
| 2 1 −2 | 2.3607 | 38.09 | 2 | 90.0 | 1.5 |
| 2 0 3 | 2.3174 | 38.83 | 2 | 257.9 | 12.2 |
| 1 −2 0 | 2.3072 | 39.01 | 2 | 79.2 | 1.1 |
| 2 −1 1 | 2.2253 | 40.50 | 2 | 189.7 | 6.0 |
| 2 0 −2 | 2.2148 | 40.71 | 2 | 281.0 | 13.0 |
| 0 1 −4 | 2.2052 | 40.89 | 2 | 399.7 | 26.0 |
| 2 −1 0 | 2.2047 | 40.90 | 2 | 96.5 | 1.5 |
| −1 2 1 | 2.1976 | 41.04 | 2 | 241.5 | 9.4 |
| 2 2 −2 | 2.1944 | 41.10 | 2 | 85.2 | 1.2 |
| 0 1 4 | 2.1939 | 41.11 | 2 | 89.1 | 1.3 |
| 0 2 3 | 2.1906 | 41.17 | 2 | 222.4 | 7.9 |
| 1 2 −3 | 2.1850 | 41.29 | 2 | 89.4 | 1.3 |
| 1 3 −1 | 2.1728 | 41.53 | 2 | 82.1 | 1.1 |
| 2 3 0 | 2.1543 | 41.90 | 2 | 161.3 | 4.0 |
| 2 −1 2 | 2.1287 | 42.43 | 2 | 217.4 | 7.1 |
| 1 3 2 | 2.1043 | 42.94 | 2 | 317.7 | 14.7 |
| 3 1 1 | 2.0809 | 43.45 | 2 | 222.0 | 7.0 |
| 2 3 2 | 2.0737 | 43.61 | 2 | 346.6 | 16.9 |
| 1 −1 4 | 2.0697 | 43.70 | 2 | 182.0 | 4.6 |
| 3 1 0 | 2.0344 | 44.50 | 2 | 167.4 | 3.8 |
| 1 0 −4 | 2.0317 | 44.56 | 2 | 180.0 | 4.4 |
| 1 1 −4 | 2.0310 | 44.58 | 2 | 274.6 | 10.1 |
| 3 2 0 | 2.0192 | 44.85 | 2 | 115.4 | 1.8 |
| 3 2 2 | 2.0121 | 45.02 | 2 | 172.7 | 3.9 |
| 0 3 −1 | 2.0102 | 45.06 | 2 | 267.8 | 9.4 |
| −1 2 2 | 2.0048 | 45.19 | 2 | 135.9 | 2.4 |
| 2 2 4 | 1.9714 | 46.00 | 2 | 168.5 | 3.6 |
| 2 0 −3 | 1.9068 | 47.65 | 2 | 133.4 | 2.1 |
| 1 3 3 | 1.9049 | 47.70 | 2 | 97.5 | 1.1 |
| 2 2 −3 | 1.8955 | 47.95 | 2 | 275.8 | 8.7 |
| 3 0 1 | 1.8909 | 48.08 | 2 | 264.6 | 7.9 |
| −2 1 2 | 1.8866 | 48.20 | 2 | 192.7 | 4.2 |
| 0 0 5 | 1.8837 | 48.28 | 2 | 127.7 | 1.8 |
| 0 2 −4 | 1.8779 | 48.43 | 2 | 178.1 | 3.5 |
| 0 3 2 | 1.8775 | 48.44 | 2 | 105.8 | 1.2 |
| 0 2 4 | 1.8640 | 48.82 | 2 | 143.0 | 2.2 |
| −1 1 4 | 1.8418 | 49.44 | 2 | 112.6 | 1.3 |
| 3 3 0 | 1.8209 | 50.05 | 2 | 308.9 | 9.9 |
| 0 1 5 | 1.7975 | 50.75 | 2 | 121.2 | 1.5 |
| −1 2 3 | 1.7871 | 51.07 | 2 | 151.3 | 2.3 |
| 3 1 4 | 1.7297 | 52.89 | 2 | 179.7 | 2.9 |
| 1 −2 4 | 1.7239 | 53.08 | 2 | 254.1 | 5.8 |
| 2 0 5 | 1.7227 | 53.12 | 2 | 208.1 | 3.9 |
| 3 2 4 | 1.7177 | 53.29 | 2 | 261.7 | 6.1 |
| 0 3 3 | 1.7129 | 53.45 | 2 | 122.8 | 1.3 |
| 1 −3 1 | 1.6959 | 54.03 | 2 | 140.6 | 1.7 |
| 2 −2 2 | 1.6918 | 54.17 | 2 | 203.1 | 3.6 |
| 2 4 0 | 1.6913 | 54.19 | 2 | 108.3 | 1.0 |
| 1 0 −5 | 1.6876 | 54.32 | 2 | 142.6 | 1.7 |
| 2 3 −3 | 1.6691 | 54.97 | 2 | 125.3 | 1.3 |
| −2 2 1 | 1.6631 | 55.19 | 2 | 189.5 | 3.0 |
| −1 3 1 | 1.6573 | 55.40 | 2 | 128.3 | 1.3 |
| 1 4 −1 | 1.6423 | 55.94 | 2 | 132.9 | 1.4 |
| 1 −3 2 | 1.6366 | 56.15 | 2 | 152.3 | 1.8 |
| 3 0 −2 | 1.6219 | 56.71 | 2 | 155.3 | 1.9 |
| 3 0 4 | 1.6176 | 56.88 | 2 | 155.6 | 1.9 |
| 1 4 2 | 1.6105 | 57.15 | 2 | 179.4 | 2.5 |
| 3 −1 2 | 1.5963 | 57.71 | 2 | 130.3 | 1.3 |
| −1 1 5 | 1.5735 | 58.62 | 2 | 234.4 | 4.0 |
| 3 1 −3 | 1.5639 | 59.02 | 2 | 188.2 | 2.5 |
| −2 2 2 | 1.5604 | 59.16 | 2 | 128.3 | 1.2 |
| 1 4 −2 | 1.5600 | 59.18 | 2 | 219.5 | 3.4 |
| 3 2 −3 | 1.5584 | 59.24 | 2 | 239.7 | 4.0 |
| 2 −1 5 | 1.5575 | 59.28 | 2 | 129.2 | 1.2 |
| 0 3 4 | 1.5420 | 59.94 | 2 | 180.5 | 2.2 |
| 4 2 0 | 1.5411 | 59.98 | 2 | 237.2 | 3.9 |
| 0 4 0 | 1.5406 | 60.00 | 2 | 158.6 | 1.7 |
| 1 −3 3 | 1.5403 | 60.01 | 2 | 164.2 | 1.8 |
| 2 4 −2 | 1.5391 | 60.06 | 2 | 270.4 | 5.0 |
| 2 1 6 | 1.5360 | 60.20 | 2 | 212.3 | 3.1 |
| 4 2 3 | 1.5157 | 61.09 | 2 | 128.1 | 1.1 |
| 3 4 3 | 1.4930 | 62.12 | 2 | 192.4 | 2.3 |
| 1 2 6 | 1.4874 | 62.38 | 2 | 289.5 | 5.3 |
| 4 3 0 | 1.4869 | 62.40 | 2 | 175.9 | 1.9 |
| 2 2 6 | 1.4838 | 62.55 | 2 | 246.5 | 3.8 |
| 3 0 5 | 1.4721 | 63.10 | 2 | 136.2 | 1.1 |
| 4 3 3 | 1.4628 | 63.55 | 2 | 171.8 | 1.8 |
| 0 4 2 | 1.4609 | 63.64 | 2 | 160.2 | 1.5 |
| 3 3 5 | 1.4489 | 64.23 | 2 | 167.6 | 1.7 |
| 1 1 −6 | 1.4401 | 64.67 | 2 | 164.9 | 1.6 |
| −3 1 2 | 1.4399 | 64.68 | 2 | 161.1 | 1.5 |
| 4 1 −1 | 1.4387 | 64.75 | 2 | 138.6 | 1.1 |
| 4 0 1 | 1.4166 | 65.88 | 2 | 139.9 | 1.1 |
| 4 1 4 | 1.4064 | 66.42 | 2 | 229.9 | 2.9 |
| 1 3 −5 | 1.4019 | 66.66 | 2 | 265.2 | 3.8 |
| 0 3 −5 | 1.3937 | 67.11 | 2 | 153.1 | 1.3 |
| 3 1 6 | 1.3924 | 67.18 | 2 | 139.8 | 1.0 |
| 1 0 7 | 1.3699 | 68.43 | 2 | 246.8 | 3.1 |
| 2 5 1 | 1.3683 | 68.52 | 2 | 220.4 | 2.5 |
| −2 3 1 | 1.3562 | 69.22 | 2 | 144.0 | 1.0 |
| 3 −2 2 | 1.3530 | 69.41 | 2 | 147.1 | 1.1 |
| 4 4 3 | 1.3460 | 69.82 | 2 | 232.6 | 2.7 |
| 0 0 7 | 1.3455 | 69.85 | 2 | 249.8 | 3.1 |
| 1 −4 0 | 1.3434 | 69.97 | 2 | 159.7 | 1.3 |

### Limits

As a test, six supercells were drawn from the harmonic phonons' own distribution of displacements, with zero-point motion. This is the rms force that the harmonic constants miss in them, as a share of the whole, at the first of 100, 300 and 600 K where it passes 40%. A large share need not shift an element's mean frequency much.

| T (K) | All atoms of S111 | K | As | Po |
| --- | --- | --- | --- | --- |
| 300 | 37% | 56% | 28% | 39% |
| 600 | 60% | 80% | 54% | 58% |

Texture, absorption, anomalous scattering and diffuse scattering are left out. The peaks' angles have no error bar, since PET-MAD's relaxed structure is too far from DFT's for their lines to be compared. No thermal expansion could be calculated for S111, so its cell is the static one, and a warm sample's lines would shift. For these phonons DFT's structure of S111 was relaxed afresh in PET-MAD, which changed it by 8.8% in volume and up to 0.41 Å in an atom's place. Only the thermal motion and expansion come from the result, which can differ from the search's structure too. As relaxed in the potential, S111 has only the symmetry P1 within the tolerance used, so tensors' entries that DFT's P-1 forbids, and small differences between its equal sites, shouldn't be trusted. This potential isn't exactly invariant under rotation, so that need not be a real distortion. With the force constants interpolated between the supercell's own wave vectors, S111 has imaginary modes down to 0.35i THz, which are left out of any sum that meets them. At q = (−1/5, 0, 0) in the conventional cell's reciprocal axes, interpolation gives 0.35i THz, and a supercell that holds that wave vector gives 0.14 THz. So that mode is an artefact of the interpolation. False softness tends to overstate the atoms' thermal motion, and makes other values that hang on the lowest modes less sure. In S111 60% of the rms force at 600 K isn't harmonic, so its values at that temperature and above are rough. For K in S111 56% of the rms force isn't harmonic at 300 K, so that element's motion is rough from there. No separate long-range electric term is added to the phonons, so the splitting of longitudinal from transverse optical modes is missing at Γ and rough near it. No neutron scattering length is tabulated for Po in pymatgen, so there is no neutron pattern.

## Local structure and the atoms' vibrations of polymorph S111

The potential here is PET-MAD (pet-mad-s v1.6.0), an open one that learned r²SCAN and covers these elements. It has no spin–orbit coupling, and no bar covers that. Po is given a mass of 208.98, and the heat and damage of radioactive decay are left out.

Total scattering and X-ray absorption fine structure see distances between atoms, blurred by vibration. Neighbours tend to move together, so the blur is less than their separate motions would give. For two atoms joined by the unit vector d, the mean square relative displacement is σ² = d·U₁·d + d·U₂·d − 2⟨(d·u₁)(d·u₂)⟩, where U is an atom's own mean square displacement and the last term is summed over all the phonons with their phases.

### Polymorph S111

The phonons are PET-MAD's, from a supercell of 130 atoms and a mesh of 14×14×8 wave vectors. Distances are those of its static structure, with no thermal expansion.

#### Near contacts

Each row is a set of contacts that symmetry makes equal, in the first shell of its two elements. Two elements are listed if their shortest distance is within 1.25 times the larger of their nearest-neighbour distances. A shell ends at the widest gap in their distances that begins within 1.35 times the shortest. σ² is in Å². The last column is the share of the two atoms' separate motion at 300 K that their moving together removes.

| Pair | Length (Å) | In the primitive cell | σ² at 20 K | σ² at 100 K | σ² at 200 K | σ² at 300 K | σ² at 450 K | σ² at 600 K | Correlation |
| --- | --- | --- | --- | --- | --- | --- | --- | --- | --- |
| K–As | 3.707 | 1 | 0.0096 | 0.0244 | 0.0465 | 0.0691 | 0.1032 | 0.1375 | 26% |
| K–As | 3.716 | 1 | 0.0103 | 0.0272 | 0.0522 | 0.0777 | 0.1161 | 0.1546 | 24% |
| K–Po | 3.583 | 1 | 0.0050 | 0.0092 | 0.0166 | 0.0244 | 0.0362 | 0.0481 | 67% |
| K–Po | 3.588 | 1 | 0.0050 | 0.0090 | 0.0163 | 0.0240 | 0.0356 | 0.0473 | 67% |
| K–Po | 3.691 | 1 | 0.0060 | 0.0125 | 0.0231 | 0.0342 | 0.0510 | 0.0678 | 60% |
| K–Po | 3.696 | 1 | 0.0060 | 0.0125 | 0.0232 | 0.0343 | 0.0511 | 0.0680 | 60% |
| K–Po | 3.730 | 1 | 0.0061 | 0.0134 | 0.0250 | 0.0370 | 0.0552 | 0.0734 | 62% |
| K–Po | 3.757 | 1 | 0.0066 | 0.0151 | 0.0285 | 0.0423 | 0.0631 | 0.0840 | 61% |
| K–Po | 3.813 | 1 | 0.0090 | 0.0248 | 0.0478 | 0.0712 | 0.1064 | 0.1418 | 46% |
| K–Po | 3.839 | 1 | 0.0093 | 0.0258 | 0.0499 | 0.0743 | 0.1111 | 0.1480 | 43% |
| K–Po | 3.939 | 1 | 0.0104 | 0.0310 | 0.0602 | 0.0899 | 0.1344 | 0.1791 | 45% |
| K–Po | 3.967 | 1 | 0.0119 | 0.0381 | 0.0744 | 0.1111 | 0.1664 | 0.2216 | 42% |
| K–Po | 4.025 | 1 | 0.0143 | 0.0495 | 0.0972 | 0.1454 | 0.2177 | 0.2901 | 31% |
| K–Po | 4.046 | 1 | 0.0112 | 0.0347 | 0.0676 | 0.1008 | 0.1509 | 0.2011 | 17% |
| K–Po | 4.062 | 1 | 0.0103 | 0.0304 | 0.0589 | 0.0879 | 0.1315 | 0.1752 | 19% |
| K–Po | 4.076 | 1 | 0.0138 | 0.0470 | 0.0921 | 0.1377 | 0.2062 | 0.2747 | 26% |
| As–As | 2.430 | 1 | 0.0020 | 0.0023 | 0.0032 | 0.0043 | 0.0062 | 0.0082 | 95% |
| Po–As | 2.750 | 1 | 0.0021 | 0.0030 | 0.0050 | 0.0072 | 0.0107 | 0.0141 | 86% |
| Po–As | 2.755 | 1 | 0.0022 | 0.0031 | 0.0052 | 0.0075 | 0.0111 | 0.0147 | 86% |
| Po–As | 2.798 | 1 | 0.0022 | 0.0031 | 0.0052 | 0.0075 | 0.0111 | 0.0147 | 88% |
| Po–As | 2.805 | 1 | 0.0023 | 0.0032 | 0.0053 | 0.0077 | 0.0113 | 0.0150 | 87% |
| Po–Po | 3.101 | 1 | 0.0020 | 0.0039 | 0.0072 | 0.0107 | 0.0159 | 0.0212 | 85% |
| Po–Po | 3.157 | 1 | 0.0020 | 0.0042 | 0.0078 | 0.0115 | 0.0171 | 0.0228 | 76% |
| Po–Po | 3.220 | 1 | 0.0027 | 0.0067 | 0.0128 | 0.0190 | 0.0284 | 0.0379 | 63% |
| Po–Po | 3.223 | 1 | 0.0026 | 0.0066 | 0.0126 | 0.0187 | 0.0279 | 0.0371 | 63% |
| Po–Po | 3.318 | 1 | 0.0030 | 0.0082 | 0.0159 | 0.0236 | 0.0353 | 0.0471 | 67% |
| Po–Po | 3.320 | 1 | 0.0030 | 0.0080 | 0.0153 | 0.0229 | 0.0342 | 0.0455 | 68% |
| Po–Po | 3.408 | 1 | 0.0028 | 0.0073 | 0.0139 | 0.0207 | 0.0310 | 0.0413 | 68% |
| Po–Po | 3.412 | 1 | 0.0029 | 0.0076 | 0.0145 | 0.0216 | 0.0324 | 0.0431 | 67% |
| Po–Po | 3.484 | 1 | 0.0034 | 0.0097 | 0.0188 | 0.0280 | 0.0419 | 0.0558 | 52% |
| Po–Po | 3.502 | 1 | 0.0034 | 0.0098 | 0.0190 | 0.0283 | 0.0423 | 0.0564 | 51% |

Where a shell is narrow, a measurement sees its thermal σ² and the static variance of its lengths added together. By kind, and split at any gap of over 0.2 Å, these are:

| Pair | Contacts in the primitive cell | Mean length (Å) | Static variance (Å²) | Thermal σ² at 20 K (Å²) | At 300 K | Range of lengths (Å) | Range of σ² at 300 K |
| --- | --- | --- | --- | --- | --- | --- | --- |
| K–As | 2 | 3.712 | 0.0000 | 0.0100 | 0.0734 | 3.707 to 3.716 | 0.0691 to 0.0777 |
| K–Po | 14 | 3.844 | 0.0285 | 0.0089 | 0.0725 | 3.583 to 4.076 | 0.0240 to 0.1454 |
| As–As | 1 | 2.430 | 0.0000 | 0.0020 | 0.0043 | 2.430 to 2.430 | 0.0043 to 0.0043 |
| Po–As | 4 | 2.777 | 0.0006 | 0.0022 | 0.0075 | 2.750 to 2.805 | 0.0072 to 0.0077 |
| Po–Po | 10 | 3.315 | 0.0170 | 0.0028 | 0.0205 | 3.101 to 3.502 | 0.0107 to 0.0283 |

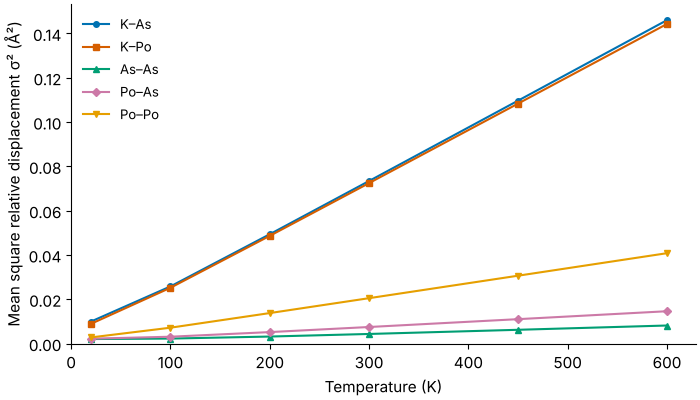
The mean σ² of each kind of near contact in S111. A stiff bond has a small value that rises slowly.

#### Pair distribution

Every pair within 13.5 Å adds a Gaussian of variance σ² at its distance. With ρᵢⱼ(r) the pairs of two elements per Å and per atom, each counted from both of its atoms, ρ the atoms per Å³ and w an element's weight, G(r) = Σ wᵢ·wⱼ·ρᵢⱼ(r)/(⟨w⟩²·r) − 4πr·ρ. Here ρ = 1/39.839. For X-rays w is taken as the atomic number. At 300 K, in 1/Å²:

| r (Å) | X-rays |
| --- | --- |
| 1.20 | −0.38 |
| 1.30 | −0.41 |
| 1.40 | −0.44 |
| 1.50 | −0.47 |
| 1.60 | −0.50 |
| 1.70 | −0.54 |
| 1.80 | −0.57 |
| 1.90 | −0.60 |
| 2.00 | −0.63 |
| 2.10 | −0.66 |
| 2.20 | −0.69 |
| 2.30 | −0.70 |
| 2.40 | −0.62 |
| 2.50 | −0.70 |
| 2.60 | −0.67 |
| 2.70 | −0.16 |
| 2.80 | 0.05 |
| 2.90 | −0.38 |
| 3.00 | −0.14 |
| 3.10 | 0.73 |
| 3.20 | 1.23 |
| 3.30 | 1.23 |
| 3.40 | 1.03 |
| 3.50 | 0.65 |
| 3.60 | 0.24 |
| 3.70 | −0.04 |
| 3.80 | −0.20 |
| 3.90 | −0.34 |
| 4.00 | −0.38 |
| 4.10 | −0.20 |
| 4.20 | 0.10 |
| 4.30 | 0.31 |
| 4.40 | 0.42 |
| 4.50 | 0.47 |
| 4.60 | 0.44 |
| 4.70 | 0.31 |
| 4.80 | 0.10 |
| 4.90 | −0.15 |
| 5.00 | −0.39 |
| 5.10 | −0.62 |
| 5.20 | −0.84 |
| 5.30 | −1.04 |
| 5.40 | −1.20 |
| 5.50 | −1.31 |
| 5.60 | −1.36 |
| 5.70 | −1.35 |
| 5.80 | −1.26 |
| 5.90 | −1.07 |
| 6.00 | −0.70 |
| 6.10 | −0.12 |
| 6.20 | 0.46 |
| 6.30 | 0.74 |
| 6.40 | 0.68 |
| 6.50 | 0.55 |
| 6.60 | 0.64 |
| 6.70 | 0.99 |
| 6.80 | 1.49 |
| 6.90 | 1.95 |
| 7.00 | 2.17 |
| 7.10 | 2.09 |
| 7.20 | 1.73 |
| 7.30 | 1.25 |
| 7.40 | 0.77 |
| 7.50 | 0.37 |
| 7.60 | 0.04 |
| 7.70 | −0.26 |
| 7.80 | −0.57 |
| 7.90 | −0.82 |
| 8.00 | −0.98 |

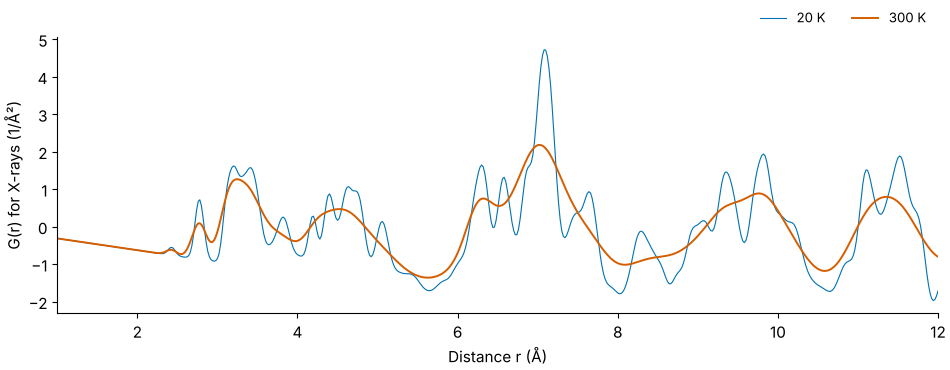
The reduced pair distribution function of S111 at 20 and 300 K, weighted for X-rays. The peaks' widths come from harmonic vibration alone, with no instrument's blur.

#### Kinetic energies and isotopes

An atom's kinetic energy K is half of its share of every mode's energy, and its mean force constant is its mass times its mean square angular frequency. K exceeds the classical 3kT/2 by an amount that, when hot, goes as the force constant over the mass, so among one element's sites the stiffest draws the heavy isotopes most. Modes too soft to count elsewhere are given their classical energy here. For a nominal isotope one unit heavier than the element's mean mass m, whether or not it has one, ln β = (K/kT − 3/2)/(m + 1), to first order in the mass. For the first site below at 300 K that is (39.256/25.852 − 1.5)/(39.10 + 1) = 0.46×10⁻³. Between two phases at equilibrium the difference of their 1000 ln β is the vibrational part of the fractionation, per thousand. In the heaviest elements the nucleus's size matters more.

| Element | Atoms | Nearest neighbour (Å) | K at 20 K (meV) | K at 300 K | K at 600 K | Force constant (N/m) | 1000 ln β at 300 K | At 600 K |
| --- | --- | --- | --- | --- | --- | --- | --- | --- |
| K | 1 | 3.588 | 6.942 | 39.256 | 77.796 | 15 | 0.46 | 0.12 |
| K | 1 | 3.583 | 6.804 | 39.240 | 77.788 | 14 | 0.45 | 0.11 |
| As | 1 | 2.430 | 12.370 | 40.323 | 78.336 | 93 | 0.79 | 0.20 |
| As | 1 | 2.430 | 12.484 | 40.349 | 78.349 | 94 | 0.80 | 0.20 |
| Po | 1 | 3.101 | 5.310 | 39.027 | 77.681 | 41 | not calculated | not calculated |
| Po | 1 | 2.750 | 5.584 | 39.080 | 77.707 | 50 | not calculated | not calculated |
| Po | 1 | 2.805 | 5.930 | 39.118 | 77.726 | 56 | not calculated | not calculated |
| Po | 1 | 3.101 | 5.329 | 39.029 | 77.682 | 42 | not calculated | not calculated |
| Po | 1 | 2.755 | 5.525 | 39.072 | 77.703 | 49 | not calculated | not calculated |
| Po | 1 | 2.798 | 5.956 | 39.122 | 77.728 | 57 | not calculated | not calculated |

### Limits

As a test, six supercells were drawn from the harmonic phonons' own distribution of displacements, with zero-point motion. This is the rms force that the harmonic constants miss in them, as a share of the whole, at the first of 100, 300 and 600 K where it passes 40%. A large share need not shift an element's mean frequency much.

| T (K) | All atoms of S111 | K | As | Po |
| --- | --- | --- | --- | --- |
| 300 | 37% | 56% | 28% | 39% |
| 600 | 60% | 80% | 54% | 58% |

The motion is harmonic, so the peaks are symmetric. These values have no error bar of their own. For these phonons DFT's structure of S111 was relaxed afresh in PET-MAD, which changed it by 8.8% in volume and up to 0.41 Å in an atom's place. The phonons are those of the result, which can differ from the search's structure too. As relaxed in the potential, S111 has only the symmetry P1 within the tolerance used, so tensors' entries that DFT's P-1 forbids, and small differences between its equal sites, shouldn't be trusted. This potential isn't exactly invariant under rotation, so that need not be a real distortion. With the force constants interpolated between the supercell's own wave vectors, S111 has imaginary modes down to 0.35i THz, which are left out of any sum that meets them. At q = (−1/5, 0, 0) in the conventional cell's reciprocal axes, interpolation gives 0.35i THz, and a supercell that holds that wave vector gives 0.14 THz. So that mode is an artefact of the interpolation. False softness tends to overstate the atoms' thermal motion, and makes other values that hang on the lowest modes less sure. In S111 60% of the rms force at 600 K isn't harmonic, so its values at that temperature and above are rough. For K in S111 56% of the rms force isn't harmonic at 300 K, so that element's motion is rough from there. No separate long-range electric term is added to the phonons, so the splitting of longitudinal from transverse optical modes is missing at Γ and rough near it. No neutron scattering length is tabulated for Po in pymatgen, so no G(r) is given for neutrons.

## Optical properties of KAsPo3 in polymorph S111

It is one ordered structure, in space group P-1.

#### Set-up

The cell has 10 atoms, and these vectors in Å, which fix the axes x, y and z and all fractional coordinates: a₁ = (6.3082, -0.0125, -0.0077); a₂ = (3.0102, 6.1566, 0.0086); a₃ = (2.0470, -0.0953, 9.4158). The ground state is that of r²SCAN+rVV10 in VASP, at 600 eV on a 6×6×4 mesh, with 156 valence electrons.

```
       N       E                     dE             d eps       ncg     rms          rms(c)
DAV:   1    -0.400839680481E+03   -0.40084E+03   -0.26019E+00 17960   0.158E+01    0.124E+00
DAV:   2    -0.400841153436E+03   -0.14730E-02   -0.20812E-01 24000   0.451E+00    0.706E-01
DAV:   3    -0.400842588693E+03   -0.14353E-02   -0.31510E-02 22960   0.150E+00    0.289E-01
DAV:   4    -0.400843117338E+03   -0.52865E-03   -0.44325E-03 22560   0.850E-01    0.128E-01
DAV:   5    -0.400843259659E+03   -0.14232E-03   -0.80891E-04 22696   0.224E-01    0.765E-02
DAV:   6    -0.400843267508E+03   -0.78490E-05   -0.79660E-05 21240   0.114E-01    0.655E-02
DAV:   7    -0.400843258738E+03    0.87707E-05   -0.41509E-05 17088   0.822E-02    0.192E-02
DAV:   8    -0.400843262867E+03   -0.41290E-05   -0.79048E-06 11984   0.291E-02    0.250E-03
DAV:   9    -0.400843262822E+03    0.44864E-07   -0.16760E-06  9700   0.204E-02
   1 F= -.40084326E+03 E0= -.40083460E+03  d E =-.173178E-01
```

Its density was then held while many empty bands were found on other meshes. ε₂ is the sum of the squared dipoles of all the vertical transitions at each energy, broadened by Gaussians of 0.2 eV, and ε₁ follows from it by the Kramers–Kronig relation. This treats electrons and holes as independent, so it has no excitons, no local fields and no transitions that need a phonon. These are the optical run's main settings.

```
ENCUT = 600
NBANDS = 193
ISMEAR = 0
SIGMA = 0.2
METAGGA = R2SCAN
LUSE_VDW = True
BPARAM = 11.95
CPARAM = 0.0093
ICHARG = 11
LOPTICS = True
OMEGAMAX = 120
NEDOS = 12001
CSHIFT = 0.01
```

#### Convergence

Bands cross the Fermi level, so there is no gap, and the free electrons screen light with a plasma energy ωp, which their velocities at the Fermi level set. The run has no spin. Magnetic order or a larger cell, which it doesn't allow, could open a gap. A run is complete up to its top band's lowest level, measured from the Fermi level, and VASP rounds the number of bands up to suit its processors.

On the 6×6×4 mesh VASP gives this tensor of ωp², in eV²:

```
 plasma frequency squared (from intraband transitions)
       1.176       1.258       1.138
       1.258       3.122      -1.189
       1.138      -1.189       7.428
```

On the 7×6×4 mesh VASP gives this tensor of ωp², in eV²:

```
 plasma frequency squared (from intraband transitions)
       1.185       1.271       1.142
       1.271       3.128      -1.169
       1.142      -1.169       7.581
```

On the 7×7×4 mesh VASP gives this tensor of ωp², in eV²:

```
 plasma frequency squared (from intraband transitions)
       1.185       1.349       0.992
       1.349       3.368      -1.342
       0.992      -1.342       7.106
```

| Mesh | Distinct points | Bands | Complete to (eV) | ωp² along x (eV²) | Along y | Along z |
| --- | --- | --- | --- | --- | --- | --- |
| 6×6×4 | 76 | 208 | 24.38 | 1.18 | 3.12 | 7.43 |
| 7×6×4 | 86 | 208 | 24.45 | 1.19 | 3.13 | 7.58 |
| 7×7×4 | 99 | 208 | 24.39 | 1.19 | 3.37 | 7.11 |

A metal's sums are rough, so the meshes are averaged. The free electrons add −ωp² / (ω (ω + iγ)) to the tensor, with an assumed damping γ of 0.1 eV. VASP's mean ωp² is 3.920 eV², whose root is 1.98 eV. That is rough, and its filling is smeared by 0.2 eV. The calculation of the carriers, which interpolates the bands to a far denser mesh, gave principal plasma energies of 0.450, 1.646 and 2.683 eV. Those are used from here on, along their own axes: 0.450 eV along (0.86, -0.46, -0.20), 1.646 eV along (0.45, 0.89, -0.09) and 2.683 eV along (0.22, -0.02, 0.98).

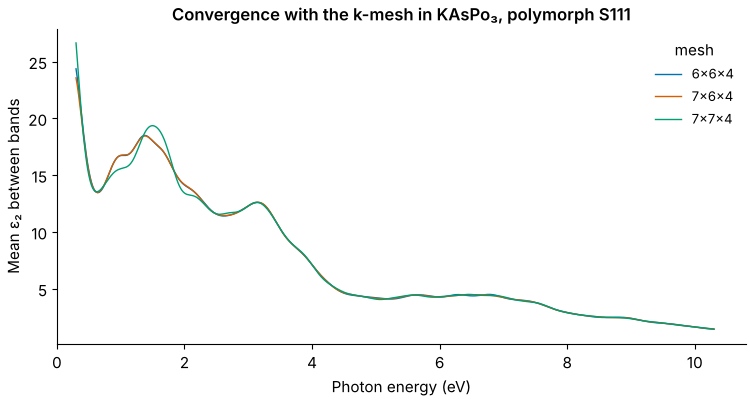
The mean ε₂ of transitions between bands on each k-mesh, as calculated, with no shift and no further smoothing.

#### The spectrum

These are rows of VASP's imaginary part, every 0.1 eV and then every 0.5, on the 7×7×4 mesh, which has only the transitions between bands.

```
  frequency dependent IMAGINARY DIELECTRIC FUNCTION (independent particle, no local field effects) density-density
     E(ev)      X         Y         Z        XY        YZ        ZX
    0.100000    4.150816    7.636773   58.217843    2.320974   -7.046868    8.165943
    0.200000    5.796564   10.930646   77.324752    2.876163  -10.111547   11.175427
    0.300000    5.594344   11.076890   63.265569    2.738947   -9.319366    9.565385
    0.400000    5.093103   10.473238   42.805748    3.001581   -7.019723    6.839335
    0.500000    4.829407    9.324564   30.860314    3.057960   -5.006613    5.617292
    0.600000    4.789746    7.729200   28.201656    2.510941   -4.013544    6.139765
    0.700000    4.972354    6.734295   29.749398    2.019545   -3.938018    6.905849
    0.800000    5.597931    6.901348   31.267152    2.201311   -3.874653    7.178103
    0.900000    6.723122    7.947379   31.104609    3.069920   -3.054315    7.245697
    1.000000    7.821048    9.508568   29.372709    4.239262   -1.973451    7.080046
    1.100000    8.373080   11.113212   27.757941    5.130735   -1.535685    6.844913
    1.200000    8.649374   12.478630   28.089612    5.499395   -1.789894    7.348657
    1.300000    9.055831   14.159481   29.970824    5.703593   -2.470637    8.448221
    1.400000    9.183084   16.790645   30.881352    6.112416   -3.679522    8.521725
    1.500000    8.579259   19.998303   29.506575    6.664154   -5.372236    6.800211
    1.600000    7.555853   22.475242   26.957177    6.987024   -6.842271    4.533812
    1.700000    6.545109   22.963371   24.142255    6.719956   -7.231874    3.053249
    1.800000    5.704930   21.424103   21.078062    5.934677   -6.385342    2.453547
    1.900000    5.201861   19.280061   18.457493    5.188977   -4.978310    2.319879
    2.000000    5.087985   18.033573   17.149921    4.891015   -3.917225    2.327767
    2.100000    5.154381   17.763383   16.778546    4.853815   -3.582801    2.201704
    2.200000    5.244173   17.551509   16.247131    4.705937   -3.584643    1.828549
    2.300000    5.408811   16.927759   15.174730    4.410871   -3.439044    1.389137
    2.400000    5.713702   16.013759   14.081739    4.192431   -3.207004    1.110600
    2.500000    6.118701   15.096559   13.571064    4.224951   -3.177888    1.003692
    2.600000    6.557691   14.461251   13.725210    4.516881   -3.304344    0.964391
    2.700000    6.968085   13.824594   14.263673    4.865279   -3.126544    1.018613
    2.800000    7.265667   12.812359   15.131304    5.015023   -2.291528    1.292481
    2.900000    7.419471   11.932766   16.375404    4.954965   -1.038949    1.753052
    3.000000    7.484039   11.786873   17.591239    4.853259    0.080794    2.187050
    3.100000    7.514017   12.126401   18.116680    4.786478    0.745227    2.402451
    3.200000    7.520245   12.327447   17.663391    4.658289    1.019540    2.337859
    3.300000    7.513415   12.035914   16.440108    4.331225    1.145734    2.073815
    3.400000    7.493691   11.251209   14.848055    3.830869    1.224023    1.745358
    3.500000    7.398007   10.240674   13.258011    3.322006    1.230653    1.438680
    3.600000    7.199177    9.374861   11.898021    2.837033    1.208481    1.187740
    3.700000    7.002332    8.823280   10.834385    2.258097    1.237176    1.018587
    3.800000    6.889474    8.388114    9.960513    1.591581    1.279293    0.935765
    3.900000    6.762013    7.758292    9.027508    0.983726    1.216257    0.870704
    4.000000    6.492076    6.901693    7.919243    0.515748    1.040613    0.742564
    4.100000    6.134941    6.063160    6.797523    0.203330    0.834730    0.565325
    4.200000    5.854700    5.459714    5.867766    0.048120    0.641299    0.405116
    4.300000    5.699790    5.060007    5.161240   -0.017791    0.448277    0.242911
    4.400000    5.584636    4.695761    4.634141   -0.080045    0.241047    0.006148
    4.500000    5.466032    4.329992    4.293388   -0.148404    0.055334   -0.308988
    4.600000    5.381691    4.052974    4.107668   -0.199126   -0.053915   -0.625833
    4.700000    5.327282    3.912856    3.975965   -0.238560   -0.084861   -0.846249
    4.800000    5.235749    3.870167    3.830411   -0.286337   -0.076993   -0.928257
    4.900000    5.083620    3.834895    3.666728   -0.343111   -0.058429   -0.898842
    5.000000    4.961788    3.755564    3.530205   -0.393961   -0.032633   -0.817595
    5.100000    4.989542    3.691132    3.492542   -0.438706    0.002615   -0.754311
    5.200000    5.140155    3.715603    3.535843   -0.507217    0.037558   -0.745945
    5.300000    5.291079    3.835827    3.555514   -0.625589    0.062918   -0.764188
    5.400000    5.401302    4.033739    3.522122   -0.781927    0.084458   -0.785866
    5.500000    5.487817    4.247619    3.485743   -0.953919    0.124395   -0.856814
    5.600000    5.542884    4.356662    3.436993   -1.124887    0.199962   -0.983454
    5.700000    5.549307    4.299693    3.335313   -1.252090    0.295304   -1.083750
    5.800000    5.516028    4.156238    3.227775   -1.288120    0.387866   -1.120002
    5.900000    5.516072    4.058859    3.195420   -1.256263    0.475144   -1.128675
    6.000000    5.601553    4.057229    3.234112   -1.247803    0.557646   -1.126250
    6.100000    5.683404    4.111697    3.268109   -1.317517    0.639317   -1.100647
    6.200000    5.699903    4.185408    3.271579   -1.428511    0.727571   -1.058411
    6.300000    5.749824    4.267825    3.280682   -1.512395    0.795093   -1.017048
    6.400000    5.865674    4.333863    3.272669   -1.542573    0.801783   -0.967335
    6.500000    5.931404    4.356012    3.179296   -1.526745    0.761973   -0.882930
    6.600000    5.937673    4.358624    3.016823   -1.469572    0.713447   -0.761144
    6.700000    5.989788    4.376595    2.870546   -1.373108    0.659733   -0.629853
    6.800000    6.073026    4.388307    2.773354   -1.258226    0.592109   -0.513249
    6.900000    6.084390    4.370452    2.690003   -1.169309    0.524213   -0.412917
    7.000000    5.956985    4.324953    2.590674   -1.113263    0.470142   -0.323542
    7.100000    5.708610    4.251201    2.485851   -1.043582    0.429935   -0.246356
    7.200000    5.471216    4.161633    2.397899   -0.950289    0.412127   -0.190825
    7.300000    5.343172    4.070499    2.340517   -0.848006    0.426972   -0.166246
    7.400000    5.274617    3.975827    2.326918   -0.710289    0.459285   -0.167337
    7.500000    5.169297    3.846466    2.341147   -0.527839    0.467159   -0.181398
    7.600000    4.964356    3.637914    2.326414   -0.360852    0.429620   -0.206216
    7.700000    4.656825    3.362843    2.267712   -0.277794    0.374070   -0.241603
    7.800000    4.310173    3.092727    2.212804   -0.279546    0.322721   -0.274833
    7.900000    4.009059    2.881195    2.174506   -0.309432    0.261774   -0.293991
    8.000000    3.802543    2.727283    2.117171   -0.327166    0.187368   -0.307853
    8.100000    3.676879    2.613526    2.039473   -0.344885    0.128288   -0.330102
    8.200000    3.583358    2.537883    1.973373   -0.380566    0.105357   -0.346785
    8.300000    3.487789    2.490525    1.923710   -0.410629    0.104214   -0.331905
    8.400000    3.386316    2.454679    1.876609   -0.411803    0.098266   -0.286257
    8.500000    3.289216    2.434342    1.832599   -0.415160    0.079317   -0.237891
    8.600000    3.215547    2.436819    1.799953   -0.458590    0.065630   -0.217966
    8.700000    3.180539    2.446866    1.784493   -0.527589    0.082511   -0.233449
    8.800000    3.158836    2.437477    1.783782   -0.577184    0.127906   -0.261922
    8.900000    3.105640    2.391443    1.779677   -0.582659    0.174397   -0.281315
    9.000000    3.008807    2.305792    1.754809   -0.561423    0.204130   -0.287595
    9.100000    2.878649    2.191375    1.718729   -0.544658    0.216197   -0.284175
    9.200000    2.736499    2.078311    1.695381   -0.538888    0.215556   -0.277299
    9.300000    2.618085    2.001034    1.682758   -0.530560    0.211267   -0.270747
    9.400000    2.527984    1.959657    1.650989   -0.510669    0.212693   -0.259439
    9.500000    2.433423    1.915168    1.589983   -0.478776    0.221546   -0.238253
    9.600000    2.322954    1.844165    1.525928   -0.438706    0.232886   -0.209183
    9.700000    2.216752    1.768163    1.478185   -0.401947    0.239381   -0.177287
    9.800000    2.126894    1.708443    1.433073   -0.372180    0.230078   -0.145484
    9.900000    2.042900    1.656559    1.376395   -0.334724    0.197788   -0.115675
   10.000000    1.960759    1.602327    1.317959   -0.286465    0.151791   -0.094664
   10.100000    1.891381    1.545369    1.267273   -0.250546    0.110042   -0.089693
   10.200000    1.829472    1.484236    1.218917   -0.243683    0.080229   -0.093610
   10.300000    1.756313    1.426090    1.169588   -0.256648    0.057274   -0.091770
   10.500000    1.613660    1.369461    1.072110   -0.274667    0.003210   -0.080321
   11.000000    1.323660    1.238966    0.873152   -0.205755   -0.029226   -0.081437
   11.500000    1.166439    0.978495    0.701922   -0.162128   -0.012490   -0.066830
   12.000000    1.009317    0.822318    0.624581   -0.043303   -0.020562   -0.076032
   12.500000    0.796562    0.704150    0.578794   -0.064126   -0.021108   -0.060074
   13.000000    0.711251    0.621360    0.634607   -0.055400    0.027254   -0.049118
   13.500000    0.629043    0.539517    0.503452   -0.063455    0.034903   -0.047781
   14.000000    0.536458    0.552103    0.477720   -0.079665    0.068699   -0.055739
   14.500000    0.497732    0.538348    0.481689   -0.043189    0.059144   -0.036197
   15.000000    0.494057    0.545368    0.506111    0.040601   -0.009196   -0.012207
   15.500000    0.556402    0.615510    0.620598    0.131929   -0.009718    0.079787
   16.000000    0.527983    0.572769    0.607215    0.107245   -0.044234    0.049527
   16.500000    0.419110    0.383045    0.480230    0.015287   -0.013675    0.020436
   17.000000    0.362956    0.302771    0.344398   -0.022976   -0.004592    0.012269
   17.500000    0.306668    0.250700    0.245157   -0.022548   -0.000225   -0.010749
   18.000000    0.251506    0.236638    0.191398   -0.024880    0.009230   -0.019251
   18.500000    0.228022    0.221702    0.202905   -0.020648   -0.003134   -0.013135
   19.000000    0.253031    0.325459    0.295933   -0.004920   -0.012218   -0.010777
   19.500000    0.347998    0.444026    0.378232    0.023110    0.024961    0.010269
   20.000000    0.405316    0.504715    0.413225    0.020870    0.006406   -0.012001
   20.500000    0.495029    0.560892    0.474221   -0.006874    0.030556   -0.024568
   21.000000    0.662342    0.660018    0.578493   -0.010829    0.016333   -0.045217
   21.500000    0.711009    0.626041    0.552435   -0.064605   -0.012614   -0.058596
   22.000000    0.792956    0.652202    0.721253   -0.034664   -0.048247    0.015535
   22.500000    0.772336    0.632729    0.830598    0.061622   -0.048321    0.025461
   23.000000    0.402171    0.454908    0.441606    0.014773    0.012009    0.008561
   23.500000    0.254924    0.300338    0.307295   -0.019379    0.011851    0.021032
   24.000000    0.239687    0.259640    0.293814   -0.025983    0.014852    0.015179
```

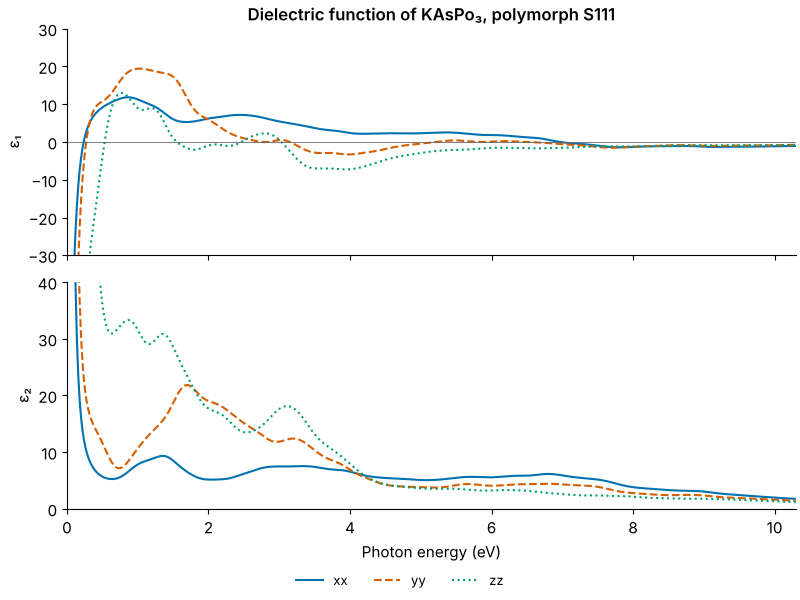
The real (top) and imaginary (bottom) diagonal parts of the dielectric tensor from independent transitions in r²SCAN+rVV10, with the free electrons' term. It is drawn from 0.1 eV, with the scales cut.

The table gives the tensor that results, in the axes above, each value as a mean over 0.02 eV. The complex index is n + ik = √ε, the absorption coefficient is α = 4πk/λ, and the reflectance face on is |(√ε − 1)/(√ε + 1)|². In the table n, k and α are those of the mean of the tensor's diagonal, and R is the mean over its three principal polarisations.

| Energy (eV) | ε₁ xx | ε₁ yy | ε₁ zz | ε₁ xy | ε₁ xz | ε₁ yz | ε₂ xx | ε₂ yy | ε₂ zz | ε₂ xy | ε₂ xz | ε₂ yz | n | k | α (1/µm) | R (%) |
| --- | --- | --- | --- | --- | --- | --- | --- | --- | --- | --- | --- | --- | --- | --- | --- | --- |
| 0.2 | -4.17 | -15.31 | -70.90 | -12.30 | -16.69 | -3.09 | 16.01 | 30.26 | 134.61 | 11.65 | 24.81 | -11.09 | 4.317 | 6.983 | 14.16 | 60.6 |
| 0.3 | 4.21 | 3.35 | -33.39 | -2.82 | -7.94 | -2.22 | 9.11 | 17.58 | 81.59 | 5.73 | 14.39 | -9.17 | 3.775 | 4.781 | 14.54 | 51.8 |
| 0.4 | 7.43 | 9.09 | -18.18 | 0.52 | -4.08 | -1.08 | 6.72 | 14.16 | 52.36 | 4.66 | 8.90 | -7.10 | 3.454 | 3.534 | 14.33 | 47.3 |
| 0.5 | 9.13 | 10.76 | -4.13 | 1.41 | -0.59 | -0.91 | 5.67 | 11.65 | 36.19 | 4.09 | 6.44 | -5.29 | 3.453 | 2.583 | 13.09 | 43.4 |
| 0.6 | 10.25 | 12.29 | 6.81 | 1.97 | 1.56 | -1.37 | 5.26 | 8.93 | 31.12 | 3.10 | 6.51 | -4.28 | 3.727 | 2.026 | 12.32 | 40.5 |
| 0.7 | 11.11 | 14.81 | 12.09 | 3.06 | 1.91 | -1.79 | 5.34 | 7.28 | 31.54 | 2.39 | 7.15 | -4.14 | 4.006 | 1.837 | 13.03 | 40.7 |
| 0.8 | 11.72 | 17.36 | 12.87 | 4.25 | 1.50 | -1.65 | 5.93 | 7.48 | 32.90 | 2.54 | 7.27 | -4.39 | 4.172 | 1.850 | 15.00 | 42.1 |
| 0.9 | 11.80 | 18.91 | 11.11 | 4.97 | 1.10 | -1.01 | 6.90 | 8.93 | 33.18 | 3.34 | 7.06 | -4.33 | 4.208 | 1.941 | 17.71 | 43.1 |
| 1.0 | 11.27 | 19.41 | 9.02 | 5.08 | 0.91 | -0.50 | 7.81 | 10.64 | 31.60 | 4.33 | 6.74 | -3.72 | 4.155 | 2.007 | 20.35 | 43.4 |
| 1.1 | 10.48 | 19.29 | 8.55 | 4.69 | 1.07 | -0.55 | 8.36 | 12.19 | 29.51 | 5.20 | 6.68 | -2.93 | 4.110 | 2.030 | 22.63 | 43.2 |
| 1.2 | 9.72 | 18.89 | 8.95 | 4.04 | 1.13 | -1.08 | 8.79 | 13.54 | 29.23 | 5.75 | 7.43 | -2.44 | 4.110 | 2.091 | 25.43 | 43.1 |
| 1.3 | 8.70 | 18.49 | 7.64 | 3.37 | 0.00 | -1.82 | 9.23 | 14.80 | 30.50 | 5.99 | 8.63 | -2.41 | 4.073 | 2.232 | 29.40 | 43.6 |
| 1.4 | 7.28 | 18.15 | 4.24 | 2.86 | -2.38 | -2.58 | 9.24 | 16.37 | 30.62 | 6.11 | 8.76 | -2.96 | 3.942 | 2.377 | 33.73 | 44.5 |
| 1.5 | 6.02 | 17.27 | 1.07 | 2.39 | -4.42 | -2.91 | 8.50 | 18.64 | 28.57 | 6.34 | 7.07 | -4.18 | 3.767 | 2.464 | 37.47 | 45.1 |
| 1.6 | 5.40 | 14.96 | -0.68 | 1.67 | -4.86 | -2.25 | 7.43 | 20.93 | 25.88 | 6.59 | 4.78 | -5.58 | 3.592 | 2.517 | 40.82 | 45.1 |
| 1.7 | 5.28 | 11.54 | -1.64 | 0.76 | -4.20 | -0.80 | 6.50 | 21.84 | 23.40 | 6.48 | 3.21 | -6.30 | 3.394 | 2.541 | 43.78 | 44.6 |
| 1.8 | 5.45 | 8.59 | -2.03 | 0.08 | -3.38 | 0.64 | 5.76 | 21.06 | 20.96 | 5.95 | 2.49 | -6.10 | 3.196 | 2.492 | 45.46 | 43.8 |
| 1.9 | 5.82 | 6.90 | -1.65 | -0.18 | -2.77 | 1.59 | 5.30 | 19.80 | 18.89 | 5.40 | 2.23 | -5.42 | 3.067 | 2.390 | 46.03 | 42.8 |
| 2.0 | 6.21 | 5.87 | -0.94 | -0.25 | -2.45 | 2.05 | 5.14 | 19.02 | 17.69 | 5.08 | 2.20 | -4.67 | 3.013 | 2.315 | 46.94 | 42.3 |
| 2.1 | 6.49 | 4.74 | -0.65 | -0.38 | -2.44 | 2.18 | 5.15 | 18.58 | 17.16 | 4.90 | 2.13 | -4.13 | 2.967 | 2.297 | 48.89 | 42.3 |
| 2.2 | 6.73 | 3.45 | -0.90 | -0.53 | -2.47 | 2.31 | 5.20 | 17.95 | 16.51 | 4.67 | 1.80 | -3.85 | 2.887 | 2.290 | 51.05 | 42.4 |
| 2.3 | 6.99 | 2.34 | -1.05 | -0.56 | -2.28 | 2.56 | 5.39 | 17.04 | 15.37 | 4.45 | 1.37 | -3.59 | 2.798 | 2.251 | 52.48 | 42.1 |
| 2.4 | 7.16 | 1.52 | -0.58 | -0.52 | -1.91 | 2.74 | 5.75 | 16.06 | 14.16 | 4.35 | 1.11 | -3.23 | 2.738 | 2.190 | 53.26 | 41.5 |
| 2.5 | 7.14 | 0.96 | 0.41 | -0.49 | -1.57 | 2.79 | 6.18 | 15.11 | 13.51 | 4.36 | 1.04 | -3.00 | 2.719 | 2.134 | 54.08 | 40.7 |
| 2.6 | 6.99 | 0.54 | 1.37 | -0.50 | -1.30 | 3.01 | 6.60 | 14.31 | 13.59 | 4.51 | 1.03 | -3.03 | 2.724 | 2.111 | 55.62 | 40.3 |
| 2.7 | 6.71 | 0.13 | 2.02 | -0.67 | -1.00 | 3.65 | 6.99 | 13.51 | 14.17 | 4.77 | 1.05 | -2.92 | 2.728 | 2.119 | 57.98 | 40.4 |
| 2.8 | 6.29 | -0.05 | 2.27 | -1.08 | -0.67 | 4.40 | 7.29 | 12.61 | 15.17 | 4.98 | 1.27 | -2.23 | 2.726 | 2.144 | 60.84 | 40.9 |
| 2.9 | 5.83 | 0.19 | 1.85 | -1.59 | -0.53 | 4.69 | 7.44 | 11.93 | 16.46 | 4.98 | 1.72 | -1.10 | 2.725 | 2.191 | 64.41 | 41.7 |
| 3.0 | 5.43 | 0.50 | 0.56 | -2.01 | -0.72 | 4.37 | 7.46 | 11.84 | 17.62 | 4.85 | 2.18 | -0.03 | 2.707 | 2.273 | 69.12 | 42.6 |
| 3.1 | 5.11 | 0.33 | -1.37 | -2.38 | -1.17 | 3.75 | 7.46 | 12.18 | 18.11 | 4.73 | 2.45 | 0.64 | 2.647 | 2.377 | 74.69 | 43.6 |
| 3.2 | 4.80 | -0.44 | -3.48 | -2.84 | -1.71 | 3.14 | 7.50 | 12.39 | 17.75 | 4.62 | 2.44 | 0.97 | 2.534 | 2.475 | 80.29 | 44.9 |
| 3.3 | 4.45 | -1.47 | -5.34 | -3.39 | -2.16 | 2.65 | 7.53 | 12.08 | 16.59 | 4.35 | 2.15 | 1.13 | 2.378 | 2.538 | 84.88 | 46.2 |
| 3.4 | 4.06 | -2.33 | -6.56 | -3.85 | -2.37 | 2.23 | 7.50 | 11.31 | 14.88 | 3.87 | 1.71 | 1.20 | 2.206 | 2.545 | 87.71 | 47.3 |
| 3.5 | 3.67 | -2.82 | -7.00 | -4.13 | -2.34 | 1.91 | 7.38 | 10.32 | 13.16 | 3.34 | 1.33 | 1.22 | 2.054 | 2.504 | 88.82 | 47.8 |
| 3.6 | 3.35 | -2.93 | -7.01 | -4.34 | -2.22 | 1.65 | 7.18 | 9.41 | 11.84 | 2.82 | 1.12 | 1.27 | 1.941 | 2.442 | 89.10 | 48.0 |
| 3.7 | 3.15 | -2.91 | -7.00 | -4.49 | -2.15 | 1.35 | 6.99 | 8.77 | 10.87 | 2.25 | 1.03 | 1.33 | 1.858 | 2.389 | 89.58 | 48.3 |
| 3.8 | 2.96 | -3.01 | -7.11 | -4.50 | -2.16 | 1.00 | 6.89 | 8.29 | 9.98 | 1.62 | 0.98 | 1.32 | 1.779 | 2.357 | 90.77 | 48.8 |
| 3.9 | 2.68 | -3.23 | -7.24 | -4.34 | -2.23 | 0.68 | 6.78 | 7.68 | 9.00 | 1.04 | 0.89 | 1.20 | 1.680 | 2.328 | 92.02 | 49.4 |
| 4.0 | 2.37 | -3.30 | -7.22 | -4.08 | -2.31 | 0.44 | 6.54 | 6.89 | 7.92 | 0.57 | 0.74 | 1.01 | 1.565 | 2.273 | 92.15 | 49.9 |
| 4.1 | 2.19 | -3.13 | -6.96 | -3.74 | -2.33 | 0.29 | 6.19 | 6.15 | 6.85 | 0.20 | 0.56 | 0.81 | 1.464 | 2.185 | 90.80 | 49.8 |
| 4.2 | 2.17 | -2.86 | -6.50 | -3.37 | -2.35 | 0.19 | 5.88 | 5.58 | 5.93 | -0.02 | 0.43 | 0.62 | 1.392 | 2.082 | 88.63 | 49.2 |
| 4.3 | 2.21 | -2.61 | -5.94 | -3.04 | -2.41 | 0.13 | 5.67 | 5.08 | 5.20 | -0.09 | 0.26 | 0.44 | 1.343 | 1.979 | 86.24 | 48.3 |
| 4.4 | 2.25 | -2.29 | -5.34 | -2.84 | -2.47 | 0.11 | 5.52 | 4.61 | 4.64 | -0.09 | 0.01 | 0.23 | 1.314 | 1.875 | 83.61 | 47.4 |
| 4.5 | 2.29 | -1.87 | -4.74 | -2.71 | -2.43 | 0.19 | 5.42 | 4.25 | 4.28 | -0.11 | -0.32 | 0.04 | 1.310 | 1.776 | 81.02 | 46.3 |
| 4.6 | 2.30 | -1.46 | -4.22 | -2.62 | -2.25 | 0.34 | 5.36 | 4.05 | 4.08 | -0.16 | -0.62 | -0.06 | 1.325 | 1.697 | 79.13 | 45.1 |
| 4.7 | 2.29 | -1.12 | -3.83 | -2.54 | -1.98 | 0.46 | 5.31 | 3.95 | 3.94 | -0.23 | -0.82 | -0.05 | 1.342 | 1.639 | 78.09 | 43.8 |
| 4.8 | 2.26 | -0.85 | -3.50 | -2.45 | -1.71 | 0.50 | 5.24 | 3.89 | 3.81 | -0.30 | -0.88 | -0.03 | 1.355 | 1.592 | 77.43 | 42.5 |
| 4.9 | 2.26 | -0.64 | -3.20 | -2.35 | -1.51 | 0.53 | 5.14 | 3.85 | 3.69 | -0.35 | -0.89 | -0.03 | 1.367 | 1.547 | 76.84 | 41.1 |
| 5.0 | 2.31 | -0.45 | -2.92 | -2.29 | -1.35 | 0.59 | 5.06 | 3.80 | 3.59 | -0.37 | -0.88 | -0.04 | 1.381 | 1.503 | 76.18 | 39.7 |
| 5.1 | 2.40 | -0.26 | -2.65 | -2.28 | -1.21 | 0.64 | 5.04 | 3.75 | 3.54 | -0.41 | -0.83 | -0.01 | 1.404 | 1.463 | 75.64 | 38.3 |
| 5.2 | 2.48 | -0.04 | -2.43 | -2.29 | -1.14 | 0.67 | 5.09 | 3.73 | 3.53 | -0.50 | -0.75 | 0.02 | 1.435 | 1.434 | 75.58 | 37.2 |
| 5.3 | 2.52 | 0.18 | -2.26 | -2.28 | -1.14 | 0.69 | 5.18 | 3.79 | 3.54 | -0.66 | -0.71 | 0.03 | 1.470 | 1.419 | 76.22 | 36.3 |
| 5.4 | 2.52 | 0.36 | -2.17 | -2.21 | -1.17 | 0.74 | 5.32 | 3.94 | 3.55 | -0.83 | -0.74 | 0.05 | 1.502 | 1.421 | 77.77 | 35.9 |
| 5.5 | 2.44 | 0.41 | -2.11 | -2.10 | -1.18 | 0.82 | 5.47 | 4.16 | 3.51 | -0.97 | -0.85 | 0.11 | 1.522 | 1.440 | 80.25 | 35.9 |
| 5.6 | 2.29 | 0.30 | -2.06 | -1.97 | -1.10 | 0.86 | 5.59 | 4.33 | 3.43 | -1.11 | -1.00 | 0.22 | 1.521 | 1.462 | 82.98 | 36.2 |
| 5.7 | 2.10 | 0.13 | -1.97 | -1.79 | -0.95 | 0.84 | 5.63 | 4.35 | 3.31 | -1.22 | -1.11 | 0.35 | 1.504 | 1.473 | 85.11 | 36.2 |
| 5.8 | 1.94 | 0.03 | -1.82 | -1.60 | -0.77 | 0.78 | 5.60 | 4.25 | 3.22 | -1.26 | -1.14 | 0.41 | 1.485 | 1.468 | 86.29 | 35.5 |
| 5.9 | 1.85 | 0.03 | -1.67 | -1.47 | -0.63 | 0.76 | 5.55 | 4.12 | 3.21 | -1.25 | -1.13 | 0.46 | 1.477 | 1.453 | 86.87 | 34.4 |
| 6.0 | 1.83 | 0.12 | -1.57 | -1.40 | -0.50 | 0.74 | 5.54 | 4.06 | 3.24 | -1.25 | -1.11 | 0.54 | 1.485 | 1.442 | 87.66 | 33.6 |
| 6.1 | 1.79 | 0.20 | -1.53 | -1.35 | -0.39 | 0.70 | 5.61 | 4.10 | 3.28 | -1.32 | -1.10 | 0.64 | 1.498 | 1.445 | 89.35 | 33.2 |
| 6.2 | 1.69 | 0.23 | -1.54 | -1.24 | -0.26 | 0.60 | 5.72 | 4.19 | 3.30 | -1.44 | -1.07 | 0.74 | 1.505 | 1.462 | 91.87 | 33.1 |
| 6.3 | 1.53 | 0.18 | -1.56 | -1.05 | -0.14 | 0.46 | 5.80 | 4.27 | 3.28 | -1.54 | -1.01 | 0.79 | 1.500 | 1.484 | 94.73 | 33.0 |
| 6.4 | 1.36 | 0.09 | -1.61 | -0.82 | -0.02 | 0.32 | 5.82 | 4.32 | 3.25 | -1.56 | -0.93 | 0.78 | 1.485 | 1.503 | 97.46 | 33.0 |
| 6.5 | 1.23 | 0.01 | -1.67 | -0.61 | 0.06 | 0.23 | 5.84 | 4.34 | 3.17 | -1.51 | -0.83 | 0.75 | 1.468 | 1.515 | 99.82 | 33.2 |
| 6.6 | 1.12 | -0.07 | -1.70 | -0.46 | 0.11 | 0.15 | 5.92 | 4.35 | 3.04 | -1.42 | -0.73 | 0.72 | 1.454 | 1.526 | 102.06 | 33.5 |
| 6.7 | 0.92 | -0.16 | -1.69 | -0.35 | 0.14 | 0.06 | 6.06 | 4.38 | 2.90 | -1.35 | -0.64 | 0.68 | 1.441 | 1.544 | 104.87 | 34.0 |
| 6.8 | 0.58 | -0.30 | -1.65 | -0.25 | 0.18 | -0.01 | 6.14 | 4.41 | 2.78 | -1.28 | -0.56 | 0.61 | 1.416 | 1.569 | 108.15 | 34.5 |
| 6.9 | 0.20 | -0.47 | -1.60 | -0.14 | 0.21 | -0.04 | 6.07 | 4.37 | 2.67 | -1.21 | -0.46 | 0.52 | 1.377 | 1.587 | 110.98 | 35.0 |
| 7.0 | -0.09 | -0.60 | -1.55 | -0.05 | 0.20 | -0.03 | 5.89 | 4.29 | 2.57 | -1.12 | -0.33 | 0.45 | 1.335 | 1.591 | 112.87 | 35.4 |
| 7.1 | -0.29 | -0.70 | -1.48 | 0.04 | 0.14 | 0.00 | 5.69 | 4.21 | 2.47 | -1.03 | -0.24 | 0.42 | 1.300 | 1.585 | 114.07 | 35.5 |
| 7.2 | -0.43 | -0.79 | -1.39 | 0.11 | 0.07 | 0.02 | 5.53 | 4.15 | 2.40 | -0.94 | -0.19 | 0.42 | 1.274 | 1.579 | 115.26 | 35.4 |
| 7.3 | -0.57 | -0.93 | -1.30 | 0.18 | 0.01 | 0.02 | 5.41 | 4.11 | 2.36 | -0.82 | -0.16 | 0.44 | 1.252 | 1.581 | 117.01 | 35.5 |
| 7.4 | -0.76 | -1.11 | -1.24 | 0.22 | -0.06 | -0.02 | 5.30 | 4.03 | 2.35 | -0.68 | -0.15 | 0.47 | 1.224 | 1.591 | 119.34 | 35.9 |
| 7.5 | -0.97 | -1.32 | -1.21 | 0.20 | -0.13 | -0.08 | 5.15 | 3.87 | 2.34 | -0.52 | -0.17 | 0.46 | 1.183 | 1.601 | 121.73 | 36.5 |
| 7.6 | -1.19 | -1.47 | -1.20 | 0.13 | -0.16 | -0.14 | 4.94 | 3.62 | 2.32 | -0.40 | -0.22 | 0.42 | 1.131 | 1.602 | 123.40 | 37.2 |
| 7.7 | -1.36 | -1.52 | -1.19 | 0.04 | -0.16 | -0.17 | 4.64 | 3.32 | 2.27 | -0.34 | -0.27 | 0.37 | 1.075 | 1.585 | 123.70 | 37.7 |
| 7.8 | -1.43 | -1.46 | -1.17 | -0.03 | -0.13 | -0.20 | 4.30 | 3.05 | 2.23 | -0.31 | -0.30 | 0.32 | 1.029 | 1.552 | 122.73 | 37.6 |
| 7.9 | -1.39 | -1.35 | -1.17 | -0.09 | -0.11 | -0.22 | 4.01 | 2.87 | 2.20 | -0.30 | -0.30 | 0.26 | 0.998 | 1.516 | 121.39 | 37.1 |
| 8.0 | -1.30 | -1.25 | -1.19 | -0.15 | -0.10 | -0.21 | 3.80 | 2.76 | 2.13 | -0.30 | -0.30 | 0.19 | 0.977 | 1.483 | 120.28 | 36.8 |
| 8.1 | -1.22 | -1.19 | -1.17 | -0.20 | -0.09 | -0.18 | 3.66 | 2.67 | 2.03 | -0.32 | -0.31 | 0.13 | 0.959 | 1.454 | 119.35 | 36.5 |
| 8.2 | -1.17 | -1.13 | -1.12 | -0.23 | -0.07 | -0.12 | 3.56 | 2.58 | 1.95 | -0.37 | -0.32 | 0.10 | 0.946 | 1.426 | 118.56 | 36.1 |
| 8.3 | -1.14 | -1.07 | -1.06 | -0.22 | -0.04 | -0.09 | 3.47 | 2.49 | 1.91 | -0.40 | -0.31 | 0.10 | 0.936 | 1.402 | 117.96 | 35.6 |
| 8.4 | -1.12 | -0.99 | -1.02 | -0.21 | -0.02 | -0.07 | 3.38 | 2.42 | 1.87 | -0.41 | -0.28 | 0.10 | 0.927 | 1.380 | 117.45 | 35.0 |
| 8.5 | -1.10 | -0.91 | -0.98 | -0.23 | -0.02 | -0.05 | 3.29 | 2.39 | 1.83 | -0.42 | -0.26 | 0.08 | 0.922 | 1.358 | 117.02 | 34.4 |
| 8.6 | -1.07 | -0.85 | -0.94 | -0.25 | -0.03 | -0.01 | 3.22 | 2.41 | 1.80 | -0.47 | -0.25 | 0.07 | 0.922 | 1.342 | 116.96 | 34.0 |
| 8.7 | -1.05 | -0.85 | -0.88 | -0.23 | -0.04 | 0.03 | 3.19 | 2.44 | 1.78 | -0.53 | -0.25 | 0.09 | 0.925 | 1.335 | 117.68 | 33.7 |
| 8.8 | -1.07 | -0.90 | -0.85 | -0.17 | -0.03 | 0.06 | 3.17 | 2.45 | 1.78 | -0.57 | -0.26 | 0.13 | 0.923 | 1.338 | 119.33 | 33.8 |
| 8.9 | -1.15 | -0.97 | -0.85 | -0.11 | -0.02 | 0.05 | 3.14 | 2.41 | 1.79 | -0.59 | -0.27 | 0.18 | 0.908 | 1.347 | 121.48 | 34.4 |
| 9.0 | -1.25 | -1.03 | -0.87 | -0.05 | -0.01 | 0.02 | 3.04 | 2.33 | 1.78 | -0.58 | -0.28 | 0.21 | 0.881 | 1.351 | 123.25 | 35.2 |
| 9.1 | -1.31 | -1.07 | -0.88 | 0.00 | 0.01 | -0.01 | 2.89 | 2.21 | 1.73 | -0.56 | -0.28 | 0.22 | 0.847 | 1.343 | 123.87 | 35.8 |
| 9.2 | -1.32 | -1.05 | -0.87 | 0.03 | 0.03 | -0.03 | 2.73 | 2.09 | 1.69 | -0.53 | -0.27 | 0.21 | 0.819 | 1.323 | 123.37 | 35.9 |
| 9.3 | -1.29 | -1.00 | -0.86 | 0.05 | 0.05 | -0.04 | 2.60 | 2.00 | 1.66 | -0.51 | -0.27 | 0.20 | 0.801 | 1.301 | 122.64 | 35.7 |
| 9.4 | -1.26 | -0.96 | -0.87 | 0.08 | 0.07 | -0.04 | 2.50 | 1.94 | 1.63 | -0.49 | -0.26 | 0.20 | 0.789 | 1.285 | 122.41 | 35.5 |
| 9.5 | -1.25 | -0.94 | -0.88 | 0.11 | 0.10 | -0.04 | 2.42 | 1.90 | 1.58 | -0.47 | -0.25 | 0.22 | 0.774 | 1.273 | 122.57 | 35.5 |
| 9.6 | -1.24 | -0.94 | -0.87 | 0.13 | 0.13 | -0.06 | 2.33 | 1.85 | 1.54 | -0.45 | -0.22 | 0.23 | 0.756 | 1.261 | 122.66 | 35.6 |
| 9.7 | -1.23 | -0.93 | -0.87 | 0.15 | 0.14 | -0.10 | 2.23 | 1.78 | 1.50 | -0.41 | -0.17 | 0.25 | 0.737 | 1.246 | 122.54 | 35.7 |
| 9.8 | -1.21 | -0.92 | -0.88 | 0.17 | 0.13 | -0.15 | 2.14 | 1.72 | 1.45 | -0.38 | -0.13 | 0.24 | 0.718 | 1.231 | 122.27 | 35.8 |
| 9.9 | -1.18 | -0.90 | -0.88 | 0.19 | 0.11 | -0.20 | 2.05 | 1.65 | 1.39 | -0.34 | -0.11 | 0.20 | 0.699 | 1.214 | 121.81 | 35.9 |
| 10.0 | -1.16 | -0.87 | -0.86 | 0.19 | 0.09 | -0.22 | 1.96 | 1.59 | 1.32 | -0.29 | -0.10 | 0.15 | 0.680 | 1.194 | 121.06 | 35.9 |
| 10.1 | -1.13 | -0.84 | -0.84 | 0.16 | 0.07 | -0.21 | 1.88 | 1.52 | 1.27 | -0.25 | -0.10 | 0.11 | 0.664 | 1.173 | 120.04 | 35.8 |
| 10.2 | -1.09 | -0.80 | -0.82 | 0.12 | 0.07 | -0.20 | 1.81 | 1.47 | 1.21 | -0.24 | -0.10 | 0.07 | 0.650 | 1.150 | 118.88 | 35.7 |
| 10.5 | -0.98 | -0.66 | -0.73 | 0.12 | 0.05 | -0.17 | 1.63 | 1.38 | 1.07 | -0.28 | -0.07 | 0.01 | 0.627 | 1.086 | 115.62 | 34.7 |
| 11.0 | -0.85 | -0.70 | -0.62 | 0.17 | 0.05 | -0.08 | 1.32 | 1.23 | 0.87 | -0.20 | -0.08 | -0.03 | 0.560 | 1.018 | 113.52 | 35.7 |
| 11.5 | -0.67 | -0.57 | -0.38 | 0.18 | 0.06 | -0.05 | 1.17 | 0.98 | 0.71 | -0.16 | -0.07 | -0.01 | 0.527 | 0.903 | 105.25 | 33.0 |
| 12.0 | -0.57 | -0.38 | -0.21 | 0.15 | 0.01 | -0.02 | 1.02 | 0.83 | 0.62 | -0.05 | -0.07 | -0.02 | 0.512 | 0.806 | 98.03 | 30.0 |
| 12.5 | -0.42 | -0.26 | -0.01 | 0.09 | 0.06 | -0.01 | 0.79 | 0.70 | 0.58 | -0.06 | -0.06 | -0.02 | 0.498 | 0.692 | 87.69 | 26.3 |
| 13.0 | -0.27 | -0.13 | -0.09 | 0.08 | 0.02 | 0.01 | 0.71 | 0.62 | 0.64 | -0.05 | -0.05 | 0.02 | 0.506 | 0.649 | 85.56 | 24.6 |
| 13.5 | -0.16 | 0.02 | 0.08 | 0.06 | 0.05 | 0.02 | 0.63 | 0.55 | 0.50 | -0.06 | -0.04 | 0.04 | 0.521 | 0.539 | 73.72 | 19.8 |
| 14.0 | -0.04 | 0.15 | 0.19 | 0.08 | 0.04 | -0.01 | 0.53 | 0.55 | 0.48 | -0.08 | -0.05 | 0.07 | 0.562 | 0.464 | 65.82 | 15.3 |
| 14.5 | 0.10 | 0.19 | 0.26 | 0.15 | 0.06 | -0.06 | 0.50 | 0.53 | 0.48 | -0.04 | -0.04 | 0.06 | 0.600 | 0.421 | 61.81 | 12.7 |
| 15.0 | 0.22 | 0.34 | 0.43 | 0.17 | 0.09 | -0.06 | 0.49 | 0.55 | 0.51 | 0.04 | -0.01 | -0.01 | 0.685 | 0.376 | 57.16 | 9.5 |
| 15.5 | 0.26 | 0.26 | 0.37 | 0.07 | 0.08 | -0.02 | 0.56 | 0.61 | 0.62 | 0.13 | 0.08 | -0.01 | 0.695 | 0.430 | 67.58 | 9.8 |
| 16.0 | 0.21 | 0.22 | 0.26 | -0.04 | -0.02 | -0.03 | 0.53 | 0.57 | 0.62 | 0.11 | 0.05 | -0.04 | 0.650 | 0.439 | 71.15 | 10.9 |
| 16.5 | 0.25 | 0.21 | 0.23 | -0.06 | -0.02 | 0.01 | 0.42 | 0.38 | 0.48 | 0.01 | 0.02 | -0.01 | 0.598 | 0.357 | 59.73 | 10.9 |
| 17.0 | 0.31 | 0.32 | 0.27 | -0.03 | -0.03 | 0.01 | 0.36 | 0.30 | 0.35 | -0.02 | 0.01 | 0.00 | 0.612 | 0.275 | 47.42 | 8.5 |
| 17.5 | 0.37 | 0.43 | 0.37 | -0.02 | -0.02 | 0.00 | 0.31 | 0.25 | 0.25 | -0.02 | -0.01 | 0.00 | 0.659 | 0.204 | 36.13 | 5.7 |
| 18.0 | 0.45 | 0.52 | 0.49 | 0.01 | -0.01 | -0.01 | 0.25 | 0.24 | 0.19 | -0.03 | -0.02 | 0.01 | 0.716 | 0.157 | 28.73 | 3.6 |
| 18.5 | 0.58 | 0.67 | 0.66 | 0.01 | 0.00 | -0.01 | 0.23 | 0.22 | 0.20 | -0.02 | -0.01 | 0.00 | 0.811 | 0.134 | 25.21 | 1.7 |
| 19.0 | 0.69 | 0.78 | 0.73 | 0.03 | 0.01 | 0.01 | 0.25 | 0.32 | 0.29 | -0.01 | -0.01 | -0.01 | 0.873 | 0.165 | 31.79 | 1.2 |
| 19.5 | 0.78 | 0.81 | 0.76 | 0.02 | -0.01 | 0.00 | 0.35 | 0.44 | 0.38 | 0.02 | 0.01 | 0.02 | 0.912 | 0.215 | 42.52 | 1.5 |
| 20.0 | 0.79 | 0.76 | 0.78 | -0.02 | -0.02 | 0.01 | 0.41 | 0.51 | 0.41 | 0.02 | -0.01 | 0.01 | 0.914 | 0.242 | 48.96 | 1.8 |
| 20.5 | 0.87 | 0.79 | 0.80 | -0.03 | -0.01 | 0.00 | 0.49 | 0.56 | 0.47 | -0.01 | -0.03 | 0.04 | 0.944 | 0.269 | 55.94 | 2.0 |
| 21.0 | 0.80 | 0.69 | 0.78 | -0.02 | -0.02 | -0.04 | 0.66 | 0.66 | 0.58 | -0.01 | -0.05 | 0.02 | 0.933 | 0.340 | 72.36 | 3.2 |
| 21.5 | 0.69 | 0.60 | 0.70 | -0.01 | 0.04 | -0.04 | 0.71 | 0.63 | 0.55 | -0.07 | -0.06 | -0.01 | 0.889 | 0.355 | 77.29 | 3.8 |
| 22.0 | 0.60 | 0.55 | 0.76 | 0.08 | 0.08 | -0.03 | 0.79 | 0.65 | 0.72 | -0.03 | 0.02 | -0.05 | 0.894 | 0.403 | 89.80 | 4.8 |
| 22.5 | 0.24 | 0.38 | 0.35 | 0.03 | 0.01 | 0.06 | 0.77 | 0.63 | 0.83 | 0.06 | 0.03 | -0.05 | 0.754 | 0.494 | 112.63 | 9.2 |
| 23.0 | 0.20 | 0.34 | 0.24 | -0.03 | 0.00 | 0.01 | 0.40 | 0.46 | 0.44 | 0.02 | 0.01 | 0.01 | 0.620 | 0.350 | 81.70 | 9.9 |
| 23.5 | 0.39 | 0.40 | 0.41 | -0.02 | 0.01 | 0.03 | 0.25 | 0.30 | 0.31 | -0.02 | 0.02 | 0.01 | 0.666 | 0.216 | 51.35 | 5.7 |
| 24.0 | 0.45 | 0.47 | 0.42 | 0.00 | -0.01 | 0.01 | 0.24 | 0.26 | 0.29 | -0.03 | 0.02 | 0.02 | 0.695 | 0.191 | 46.36 | 4.5 |

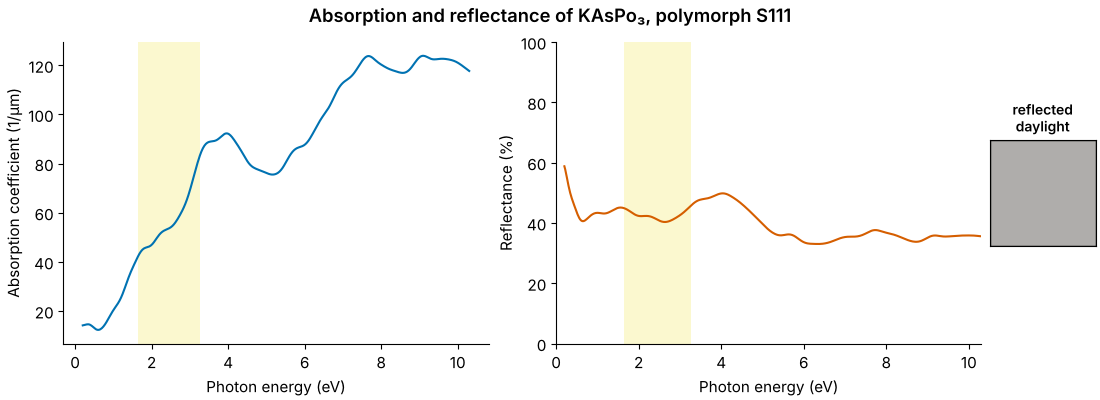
The absorption coefficient of the mean permittivity (left), and the reflectance face on as a mean over polarisations, smoothed by 0.05 eV (middle). Yellow marks the visible range. The square is the colour of reflected daylight.

Reflected daylight has the CIELAB coordinates L* 71, a* 0, b* 1, which is light grey.

These are the most prominent peaks of the mean ε₂ between bands below 10 eV, after smoothing by 0.1 eV.

| Energy (eV) | ε₂ |
| --- | --- |
| 1.44 | 18.35 |

#### Energy loss and films

A fast electron loses energy in proportion to −Im(1/ε), which peaks at a plasmon, where ε₁ passes through zero. A peak at which ε₁ stays far from zero comes from transitions between bands, and the main plasmon can lie above the range shown. Local fields, which are left out, move such peaks.

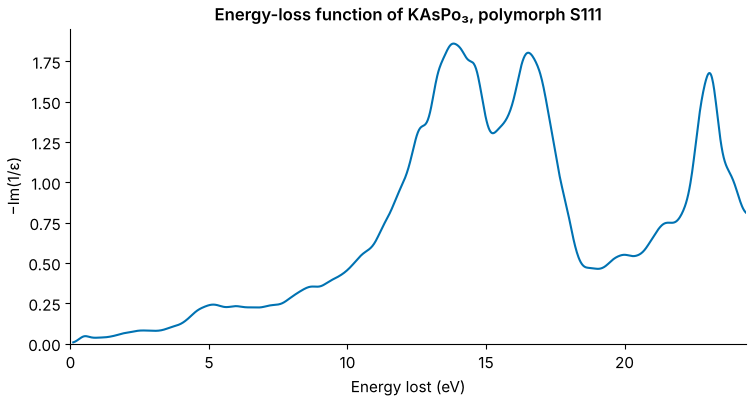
The loss function of the mean permittivity, as fast electrons would see it at small angles, smoothed by 0.1 eV.

| Peak (eV) | −Im(1/ε) | ε₁ there | ε₂ there |
| --- | --- | --- | --- |
| 13.82 | 1.86 | 0.06 | 0.53 |
| 16.52 | 1.80 | 0.23 | 0.42 |
| 23.06 | 1.68 | 0.27 | 0.41 |

A free-standing film of thickness d passes the share |(1 − r²) e^(iδ) / (1 − r² e^(2iδ))|² of the light, with r = (√ε − 1)/(√ε + 1) and δ = 2π √ε d/λ. The table gives it in %, for the mean permittivity.

| Wavelength (nm) | 5 nm | 20 nm | 50 nm |
| --- | --- | --- | --- |
| 193 | 53.3 | 13.1 | 0.8 |
| 248 | 62.2 | 20.4 | 2.4 |
| 355 | 46.4 | 10.3 | 0.8 |
| 405 | 45.4 | 11.3 | 1.5 |
| 486 | 53.1 | 16.2 | 3.6 |
| 589 | 53.7 | 16.7 | 4.2 |
| 656 | 54.5 | 17.3 | 4.5 |
| 1064 | 62.9 | 23.3 | 8.5 |
| 1550 | 73.9 | 34.9 | 13.9 |
| 2500 | 80.6 | 47.2 | 22.0 |

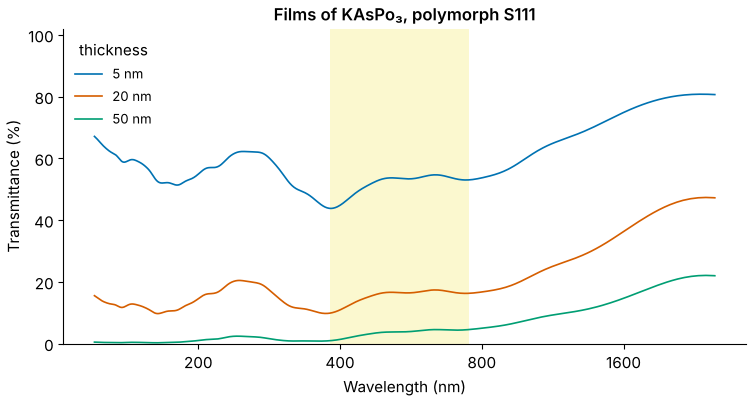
The transmittance of free-standing films of fine grains. Yellow marks the visible range.

#### Error bars

Each value was found again on each mesh alone. Its error bar is their standard deviation. The meshes are close to each other, and all have the same count along a₃, so that covers only part of the sampling's error, and not the smearing, the functional or the assumed damping. Every mesh has the carriers' plasma energies, whose own error is left out.

|  | Value | 6×6×4 | 7×6×4 | 7×7×4 | ± |
| --- | --- | --- | --- | --- | --- |
| Plasma edge along x, where ε₁ first rises through zero (eV) | 0.24 | 0.24 | 0.23 | 0.24 | 0.00 |
| Plasma edge along y, where ε₁ first rises through zero (eV) | 0.27 | 0.27 | 0.27 | 0.29 | 0.01 |
| Plasma edge along z, where ε₁ first rises through zero (eV) | 0.53 | 0.53 | 0.52 | 0.55 | 0.01 |
| Reflectance at 193 nm (%) | 33.1 | 33.1 | 32.9 | 33.1 | 0.1 |
| Reflectance at 450 nm (%) | 40.6 | 40.5 | 40.5 | 40.8 | 0.2 |
| Reflectance at 589 nm (%) | 42.3 | 42.4 | 42.4 | 42.0 | 0.2 |
| Reflectance at 1550 nm (%) | 42.1 | 42.1 | 42.2 | 41.9 | 0.1 |

#### Limits

n, k, α, the loss function and the films use the plain mean of ε, which is rough wherever ε₁ has unlike signs along the axes.



Further known sources of error: the limited number of empty bands.

## Fermi surface and conduction of KAsPo3 (S111)

The bands are VASP's, in r²SCAN, with a Hubbard U where the polymorph has one.

The values are those of state S111, which stands for the polymorph.

The cell, in Å, is the one relaxed in r²SCAN+rVV10, with 10 atoms. Tensors are in its Cartesian frame.

```
    6.3082    -0.0125    -0.0077
    3.0102     6.1566     0.0086
    2.0470    -0.0953     9.4158
```

The density was found in r²SCAN without spin polarisation or U, in VASP, with plane waves to 500 eV on a 6×5×4 mesh. The levels were then calculated on a 12×12×8 mesh, at 580 distinct points, and BoltzTraP2's Fourier series carried them to a 99×81×55 one. These are the levels of the 3 bands that come nearest to the Fermi level, in eV from VASP's value of it, at the 120 points where one is nearest.

| k | Band 77 | Band 78 | Band 79 |
| --- | --- | --- | --- |
| (−0.417, −0.167, 0.125) | −0.686 | −0.001 | 0.511 |
| (0.5, 0.417, 0.5) | −0.428 | −0.205 | −0.002 |
| (−0.083, 0.083, 0.375) | −0.639 | 0.003 | 0.246 |
| (−0.167, −0.083, 0.375) | −0.729 | 0.003 | 0.263 |
| (0.25, 0.25, 0.5) | −0.645 | −0.251 | 0.003 |
| (0, 0.083, 0.375) | −0.601 | −0.004 | 0.261 |
| (0, 0.167, 0.5) | −0.659 | −0.083 | 0.004 |
| (−0.417, 0.417, 0.5) | −0.458 | −0.258 | 0.004 |
| (0.083, −0.25, 0.375) | −0.872 | −0.365 | −0.005 |
| (−0.333, 0, 0.25) | −0.797 | 0.006 | 0.469 |
| (0.333, −0.083, 0.25) | −0.606 | 0.007 | 0.370 |
| (−0.167, −0.25, 0.375) | −0.913 | −0.319 | 0.007 |
| (−0.167, −0.167, 0.125) | −0.714 | 0.008 | 0.409 |
| (−0.083, 0, 0.25) | −0.678 | 0.008 | 0.334 |
| (0.5, −0.167, 0.25) | −0.813 | −0.008 | 0.462 |
| (−0.167, −0.417, 0.375) | −0.618 | −0.583 | 0.008 |
| (−0.417, −0.167, 0.375) | −0.895 | −0.008 | 0.268 |
| (−0.167, 0.083, 0.5) | −0.630 | −0.008 | 0.266 |
| (−0.333, 0.083, 0.5) | −0.669 | 0.009 | 0.303 |
| (−0.167, −0.083, 0.125) | −0.693 | 0.010 | 0.369 |
| (0.083, −0.417, 0.375) | −0.623 | −0.470 | −0.010 |
| (−0.333, 0.417, 0.5) | −0.494 | −0.314 | −0.010 |
| (0.333, 0.333, 0.5) | −0.616 | −0.252 | −0.011 |
| (−0.417, −0.167, 0.25) | −0.845 | −0.012 | 0.417 |
| (0.25, −0.083, 0.375) | −0.574 | 0.012 | 0.276 |
| (−0.333, −0.083, 0.125) | −0.733 | 0.013 | 0.409 |
| (0.083, 0.167, 0.5) | −0.615 | −0.102 | 0.013 |
| (0.333, 0.167, 0) | −0.684 | −0.014 | 0.533 |
| (−0.083, −0.083, 0.25) | −0.737 | 0.014 | 0.355 |
| (0.167, −0.333, 0.375) | −0.656 | −0.428 | 0.015 |
| (0.333, −0.167, 0.375) | −0.759 | 0.015 | 0.183 |
| (−0.25, 0.083, 0.5) | −0.657 | −0.017 | 0.298 |
| (0.25, 0.167, 0) | −0.693 | −0.018 | 0.508 |
| (−0.167, 0.083, 0.375) | −0.717 | −0.019 | 0.315 |
| (−0.25, 0.333, 0.5) | −0.720 | −0.340 | 0.019 |
| (−0.167, −0.333, 0.375) | −0.853 | −0.474 | −0.020 |
| (−0.083, −0.25, 0.375) | −0.915 | −0.366 | −0.021 |
| (−0.083, −0.167, 0.125) | −0.859 | −0.022 | 0.445 |
| (−0.417, 0, 0.25) | −0.734 | −0.022 | 0.515 |
| (−0.333, −0.167, 0.25) | −0.807 | −0.022 | 0.330 |
| (0.417, −0.167, 0.25) | −0.760 | −0.023 | 0.448 |
| (0.167, −0.083, 0.375) | −0.611 | −0.023 | 0.318 |
| (0.167, 0.167, 0.5) | −0.577 | −0.100 | 0.024 |
| (−0.25, −0.167, 0.125) | −0.646 | 0.025 | 0.380 |
| (0.25, −0.083, 0.25) | −0.655 | −0.025 | 0.334 |
| (−0.083, −0.083, 0.375) | −0.709 | −0.025 | 0.278 |
| (−0.417, −0.083, 0.125) | −0.742 | −0.026 | 0.481 |
| (−0.25, −0.333, 0.375) | −0.845 | −0.389 | 0.026 |
| (0.417, 0.417, 0.5) | −0.420 | −0.181 | −0.026 |
| (−0.333, −0.167, 0.125) | −0.669 | 0.027 | 0.420 |
| (−0.25, −0.083, 0.125) | −0.684 | 0.027 | 0.356 |
| (−0.167, 0.25, 0.5) | −0.861 | −0.277 | 0.029 |
| (0.083, 0.083, 0.375) | −0.557 | −0.030 | 0.305 |
| (0, −0.25, 0.375) | −0.932 | −0.384 | −0.030 |
| (−0.083, 0.083, 0.5) | −0.616 | 0.030 | 0.221 |
| (0.417, 0.333, 0.5) | −0.623 | −0.267 | 0.031 |
| (0.417, 0.5, 0.5) | −0.366 | −0.135 | −0.031 |
| (0.167, 0.167, 0) | −0.804 | −0.033 | 0.534 |
| (−0.25, 0, 0.25) | −0.783 | 0.033 | 0.389 |
| (0.167, 0.25, 0.5) | −0.664 | −0.284 | −0.033 |
| (−0.083, −0.083, 0.125) | −0.773 | −0.034 | 0.412 |
| (0.5, 0.5, 0.5) | −0.353 | −0.103 | −0.034 |
| (0.417, 0.25, 0) | −0.680 | −0.035 | 0.725 |
| (0.417, −0.083, 0.25) | −0.631 | 0.035 | 0.434 |
| (0.083, −0.083, 0.375) | −0.667 | −0.035 | 0.334 |
| (0.417, 0.167, 0) | −0.716 | −0.036 | 0.603 |
| (0.333, 0.25, 0) | −0.667 | −0.036 | 0.667 |
| (0, 0.5, 0.375) | −0.664 | −0.374 | 0.036 |
| (0.25, 0, 0.5) | −0.592 | 0.037 | 0.323 |
| (0.5, 0, 0.25) | −0.645 | −0.038 | 0.502 |
| (−0.167, 0, 0.25) | −0.711 | 0.038 | 0.330 |
| (0, −0.083, 0.375) | −0.704 | −0.038 | 0.313 |
| (−0.25, −0.083, 0.375) | −0.796 | 0.038 | 0.296 |
| (0.167, 0, 0.5) | −0.573 | 0.038 | 0.322 |
| (−0.083, −0.417, 0.375) | −0.673 | −0.584 | −0.039 |
| (−0.083, 0.167, 0.5) | −0.710 | −0.087 | 0.039 |
| (0, −0.083, 0.25) | −0.780 | −0.040 | 0.387 |
| (0.25, 0.083, 0.5) | −0.550 | 0.040 | 0.167 |
| (−0.25, −0.167, 0.25) | −0.734 | −0.041 | 0.269 |
| (−0.083, 0.5, 0.375) | −0.709 | −0.381 | 0.041 |
| (0.5, −0.167, 0.125) | −0.653 | −0.043 | 0.575 |
| (0.333, 0.25, 0.5) | −0.661 | −0.238 | 0.043 |
| (0.5, −0.167, 0.375) | −0.855 | 0.044 | 0.262 |
| (0.25, 0.167, 0.5) | −0.564 | −0.094 | 0.044 |
| (0.167, −0.25, 0.375) | −0.831 | −0.302 | 0.045 |
| (−0.25, −0.25, 0.375) | −0.936 | −0.258 | 0.045 |
| (−0.167, 0.333, 0.5) | −0.751 | −0.341 | −0.045 |
| (−0.083, 0.25, 0.5) | −0.910 | −0.262 | −0.046 |
| (−0.25, 0.417, 0.5) | −0.531 | −0.341 | −0.048 |
| (0, 0, 0.25) | −0.682 | −0.049 | 0.369 |
| (0.167, 0.083, 0.5) | −0.557 | 0.049 | 0.164 |
| (0, −0.417, 0.375) | −0.663 | −0.531 | −0.051 |
| (0.333, 0.5, 0.5) | −0.399 | −0.200 | −0.052 |
| (0.083, −0.333, 0.375) | −0.668 | −0.518 | −0.053 |
| (0.25, 0.25, 0) | −0.715 | −0.054 | 0.662 |
| (0.417, 0, 0.25) | −0.576 | −0.054 | 0.446 |
| (−0.333, −0.167, 0.375) | −0.893 | −0.054 | 0.212 |
| (0.167, −0.083, 0.25) | −0.733 | −0.055 | 0.345 |
| (−0.25, 0.083, 0.375) | −0.755 | −0.056 | 0.415 |
| (−0.333, 0.333, 0.5) | −0.706 | −0.350 | 0.056 |
| (0.5, −0.083, 0.25) | −0.722 | 0.057 | 0.479 |
| (0.167, −0.417, 0.375) | −0.592 | −0.431 | 0.057 |
| (−0.417, 0.083, 0.5) | −0.669 | 0.058 | 0.281 |
| (0.25, 0.333, 0.5) | −0.638 | −0.284 | −0.058 |
| (0.5, 0.333, 0.5) | −0.653 | −0.317 | 0.059 |
| (0.5, 0.333, 0.125) | −0.793 | −0.060 | 0.930 |
| (−0.167, −0.083, 0.25) | −0.718 | 0.062 | 0.314 |
| (0.25, −0.333, 0.375) | −0.700 | −0.326 | 0.062 |
| (0.417, 0.333, 0.125) | −0.796 | −0.063 | 0.907 |
| (0.167, 0.083, 0.375) | −0.486 | −0.063 | 0.309 |
| (−0.25, −0.417, 0.375) | −0.564 | −0.514 | 0.063 |
| (0, 0.083, 0.5) | −0.624 | 0.064 | 0.187 |
| (0.083, 0.25, 0.5) | −0.727 | −0.294 | −0.065 |
| (−0.083, −0.333, 0.375) | −0.833 | −0.546 | −0.066 |
| (0.083, 0.083, 0.5) | −0.600 | 0.066 | 0.170 |
| (0.417, 0.25, 0.125) | −0.733 | −0.067 | 0.811 |
| (0, −0.167, 0.125) | −0.983 | −0.067 | 0.442 |
| (0.083, −0.083, 0.25) | −0.785 | −0.067 | 0.378 |
| (−0.417, 0.333, 0.5) | −0.687 | −0.353 | 0.067 |
| (0.083, 0.167, 0) | −0.968 | −0.068 | 0.562 |

For the density VASP printed:

```
       N       E                     dE             d eps       ncg     rms          rms(c)
DAV:   1    -0.405637179805E+03   -0.40564E+03   -0.25842E+00 14136   0.157E+01    0.117E+00
DAV:   2    -0.405639900544E+03   -0.27207E-02   -0.15398E-01 20232   0.359E+00    0.798E-01
DAV:   3    -0.405641385393E+03   -0.14848E-02   -0.19098E-02 19304   0.111E+00    0.469E-01
DAV:   4    -0.405642344494E+03   -0.95910E-03   -0.28929E-03 19480   0.632E-01    0.954E-02
DAV:   5    -0.405642402838E+03   -0.58344E-04   -0.65517E-04 16008   0.242E-01    0.784E-02
DAV:   6    -0.405642410743E+03   -0.79050E-05   -0.95750E-05 11216   0.916E-02    0.562E-02
DAV:   7    -0.405642403313E+03    0.74293E-05   -0.56588E-05  8880   0.106E-01    0.224E-02
DAV:   8    -0.405642406280E+03   -0.29668E-05   -0.17621E-05  7736   0.613E-02    0.432E-03
DAV:   9    -0.405642406865E+03   -0.58470E-06   -0.78515E-06  7688   0.364E-02
   1 F= -.40564241E+03 E0= -.40563425E+03  d E =-.163141E-01
```

### The Fermi surface

Counting the electrons on the fine mesh at 300 K puts the Fermi level +27 meV from VASP's. The sheets are:

| Band | Share of the zone filled | States per eV and cell | Speed (10⁶ m/s) | Width (eV) |
| --- | --- | --- | --- | --- |
| 78 | 0.920 | 1.83 | 0.29 | 0.96 |
| 79 | 0.080 | 1.10 | 0.54 | 1.30 |

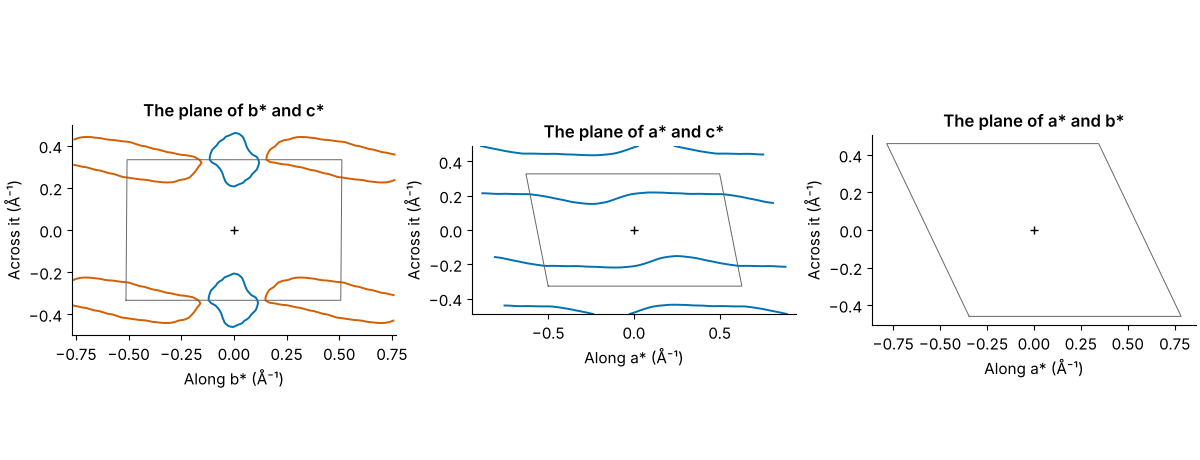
The Fermi surface of KAsPo3 (S111), cut by three planes through Γ, which the cross marks. The grey outline is one cell of the reciprocal lattice, whose a*, b* and c* lie along the Cartesian directions (0.88, −0.43, −0.20), (0.00, 1.00, 0.01) and (0.00, 0.00, 1.00). No sheet crosses a plane that is empty. Colours tell the bands apart.

### Conduction

With one time τ between collisions, σ/τ = e² ∑ vv (−∂f/∂E) over a unit volume. At 300 K, in 10¹⁹ S/(m s), it is:

```
    2.148     2.002     2.863
    2.002     4.458    -0.628
    2.863    -0.628    14.059
```

Each principal value gives a plasma energy ħ√(σ/τε₀). With one free path λ instead, σ/λ is the same sum with each term over its speed. In 10¹⁴ S/m² it is:

```
    0.516     0.515     0.433
    0.515     1.310    -0.315
    0.433    -0.315     2.635
```

2 bands cross the Fermi level, with 0.29 states per eV and atom and a root mean square speed of 0.40×10⁶ m/s. The unscreened plasma energies along the principal axes are 0.45, 1.6 and 2.7 eV. The product of the resistivity and the free path is 67×10⁻¹⁶ Ω m², the inverse of the mean σ/λ, which is for grains side by side.

| T (K) | Fermi level (meV) | States per eV and atom | σ/τ (S/(m s)) | σ/τ on the coarser mesh | S (μV/K) | S on the coarser mesh |
| --- | --- | --- | --- | --- | --- | --- |
| 300 | +27 | 0.293 | 6.89×10¹⁹ | 5.98×10¹⁹ | −0.7 | −2.3 |
| 600 | +32 | 0.277 | 7.08×10¹⁹ | 6.18×10¹⁹ | +0.6 | −3.5 |
| 900 | +40 | 0.273 | 7.34×10¹⁹ | 6.42×10¹⁹ | +2.4 | −5.5 |

### Limits

Spin–orbit coupling, which is strong on Po, may split bands and reshape the sheets. A mesh twice as coarse, on the same density, changes the mean σ/τ by 13%, and a Fourier series smooths the places where bands cross. Spin–orbit coupling is left out. The time between collisions wasn't calculated, since that needs the coupling to phonons, so no resistivity is predicted. One time for all carriers often gives a metal's Seebeck coefficient the wrong sign.

## Electron–phonon coupling and superconductivity of KAsPo3 in polymorph S111

Structure: S111 (P-1), 10 atoms

Phonons scatter a metal's electrons between states at the Fermi level, and the strength λ of that scattering sets their extra mass and whether they pair. It is λ = N Σ ⟨|∂H/∂q|²⟩/ω², summed over the modes of a supercell, where N is its density of states for one spin, q is a mode's mass-weighted amplitude, and the mean is over pairs of states at the Fermi level.

The modes are sorted by frequency into groups. A group's modes are displaced together, each by A/ω with a random sign, so that the mean square change ΔH of the Hamiltonian is A² times the group's sum, apart from cross terms that average out over patterns of signs. A is set so that no atom moves by more than 0.04 Å. VASP calculates each arrangement forward and reversed. Its Hamiltonian is rebuilt among the states at rest within 2 eV of the Fermi level, from its levels and the overlaps of the smooth orbitals, and ΔH is half the difference of the two.

Gaussians stand for the Fermi surface, and their width is their standard deviation. S is the weighted sum of |ΔH|² over pairs of different states, and P their weight. Pairs that lie too close in wave vector for the supercell to tell apart have the rest of the weight, n² − P, where n is the mesh's own density of states. They take D, the variance of the states' own shifts. So the mean square is [S + (n² − P) D]/n², or S/P where P exceeds n².

The modes are those of the learned potential PET-MAD. The same runs correct their stiffness: r is DFT's restoring work on a group, −Σ F·u over the atoms' forces and displacements, over the potential's, which is A² for each mode. A group's coupling is then λ = N × mean square/(A² r), and its frequency is the potential's times √r.

### The density of states

The electron density of the primitive cell of 10 atoms was converged on a mesh of 5×4×3, in r²SCAN+rVV10:

```
ENCUT = 500
EDIFF = 1e-06
NBANDS = 91
ISMEAR = 0
SIGMA = 0.15
METAGGA = R2SCAN
LUSE_VDW = True
BPARAM = 11.95
CPARAM = 0.0093
ISYM = -1
```

```
       N       E                     dE             d eps       ncg     rms          rms(c)
DAV:   1    -0.400813881031E+03   -0.40081E+03   -0.23836E+00  8028   0.141E+01    0.122E+00
DAV:   2    -0.400821722425E+03   -0.78414E-02   -0.15029E-01  9441   0.427E+00    0.686E-01
DAV:   3    -0.400823994315E+03   -0.22719E-02   -0.20931E-02  8361   0.128E+00    0.258E-01
DAV:   4    -0.400824720325E+03   -0.72601E-03   -0.39237E-03  8442   0.971E-01    0.672E-02
DAV:   5    -0.400824778544E+03   -0.58218E-04   -0.65066E-04  8460   0.614E-01    0.370E-02
DAV:   6    -0.400824839079E+03   -0.60535E-04   -0.70639E-04  9495   0.193E-01    0.181E-02
DAV:   7    -0.400824836114E+03    0.29648E-05   -0.36133E-05  7794   0.973E-02    0.755E-03
DAV:   8    -0.400824835527E+03    0.58698E-06   -0.77758E-06  5265   0.688E-02
   1 F= -.40082484E+03 E0= -.40081335E+03  d E =-.229637E-01
 E-fermi :   2.2143
```

With that density and the kinetic-energy density held, the levels were found again on a mesh of 9×8×5, where the electrons fill them to 2.1787 eV. That mesh gives:

| Gaussians' width (eV) | States per eV, spin and cell at the Fermi level |
| --- | --- |
| 0.05 | 1.6194 |
| 0.1 | 1.4184 |
| 0.15 | 1.4025 |
| 0.2 | 1.4301 |
| 0.3 | 1.4834 |

With Gaussians of 0.1 eV, from −1 to +1 eV about the Fermi level in steps of 0.05 eV, it is:

```
4.355 4.153 3.876 3.583 3.287 2.981 2.669 2.383 2.151 1.988 1.894 1.862 1.862 1.854 1.812 1.735 1.649 1.583 1.543 1.500 1.418 1.301 1.200 1.171 1.226 1.320 1.389 1.392 1.330 1.237 1.149 1.085 1.053 1.054 1.085 1.135 1.205 1.311 1.481 1.733 2.051
```

λ and the Sommerfeld coefficient take the density of states at 0.1 eV, 0.284 per eV and atom, the narrowest width that agrees within a tenth with the 0.293 of the carriers' calculation, which interpolates the bands and smears them as at 300 K. Their difference is taken as its error, which that choice keeps under a tenth.

### The main supercell, of 30 atoms

Its vectors are 11.16, 11.29 and 11.34 Å long. The potential's phonons, in THz, are:

```
0.52 0.52 0.71 0.71 0.80 0.80 0.90 0.90 0.94 0.98 0.98 1.00 1.00 1.05 1.07 1.24
1.24 1.30 1.30 1.31 1.33 1.41 1.41 1.42 1.44 1.44 1.53 1.53 1.55 1.61 1.62 1.62
1.63 1.63 1.65 1.66 1.77 1.80 1.80 1.82 1.87 1.87 1.94 1.94 1.98 2.01 2.11 2.11
2.14 2.14 2.19 2.43 2.43 2.49 2.52 2.54 2.54 2.56 2.65 2.65 2.78 2.78 2.78 2.99
2.99 3.08 3.50 3.50 3.55 3.56 3.57 3.57 4.35 4.39 4.39 4.47 4.47 4.48 4.54 4.54
4.58 4.61 4.61 4.65 6.42 6.44 6.44
```

| Group | Modes | From (THz) | To (THz) | Geometric mean (THz) | Share on K | Share on As | Share on Po |
| --- | --- | --- | --- | --- | --- | --- | --- |
| 1 | 13 | 0.52 | 1.00 | 0.81 | 0.06 | 0.09 | 0.86 |
| 2 | 16 | 1.05 | 1.55 | 1.34 | 0.09 | 0.11 | 0.80 |
| 3 | 22 | 1.61 | 2.19 | 1.85 | 0.24 | 0.06 | 0.70 |
| 4 | 21 | 2.43 | 3.57 | 2.90 | 0.49 | 0.03 | 0.48 |
| 5 | 15 | 4.35 | 6.44 | 4.84 | 0.01 | 0.86 | 0.13 |

At rest, on a 3×3×3 mesh of 14 distinct wave vectors, VASP gave the lines below. Each batch of displaced runs had its own run at rest, so n and P can differ in their last digits from those shown.

```
       N       E                     dE             d eps       ncg     rms          rms(c)
DAV:   1    -0.120247357688E+04   -0.12025E+04   -0.90869E+00  8880   0.192E+01    0.252E+00
DAV:   2    -0.120244395657E+04    0.29620E-01   -0.69055E-01 12195   0.593E+00    0.153E+00
DAV:   3    -0.120244217172E+04    0.17849E-02   -0.11856E-01 11940   0.218E+00    0.881E-01
DAV:   4    -0.120244393360E+04   -0.17619E-02   -0.20303E-02 11895   0.116E+00    0.252E-01
DAV:   5    -0.120244448950E+04   -0.55590E-03   -0.60649E-03 11085   0.684E-01    0.145E-01
DAV:   6    -0.120244466622E+04   -0.17673E-03   -0.21703E-03 13530   0.294E-01    0.159E-01
DAV:   7    -0.120244469991E+04   -0.33688E-04   -0.44574E-04 10995   0.189E-01    0.112E-01
DAV:   8    -0.120244468514E+04    0.14774E-04   -0.21633E-04 10680   0.254E-01    0.124E-02
DAV:   9    -0.120244470019E+04   -0.15052E-04   -0.18397E-04  9405   0.827E-02    0.686E-03
DAV:  10    -0.120244470498E+04   -0.47919E-05   -0.63026E-05  6000   0.293E-02    0.544E-03
DAV:  11    -0.120244470468E+04    0.30076E-06   -0.27066E-06  5040   0.269E-02
   1 F= -.12024447E+04 E0= -.12023922E+04  d E =-.104936E+00
 E-fermi :   2.1661
```

The root mean square force is 0.006 eV/Å. The levels within 0.45 eV of the Fermi level, measured from it, are:

```
Γ: −0.384 −0.353 −0.353 0.422
(0, 0, 0.333): −0.401 −0.189 −0.126 −0.011 0.333
(0, 0.333, −0.333): −0.364 −0.354 0.025 0.194 0.287
(0, 0.333, 0): −0.240 0.106
(0, 0.333, 0.333): −0.241 −0.035 0.150
(0.333, −0.333, −0.333): −0.395 −0.365 0.045 0.134 0.428
(0.333, −0.333, 0): −0.369 −0.367 −0.271 −0.050
(0.333, −0.333, 0.333): −0.119 −0.050 0.108 0.450
(0.333, 0, −0.333): −0.124 −0.112 0.301
(0.333, 0, 0): −0.445 −0.345 −0.293 −0.088
(0.333, 0, 0.333): −0.244 −0.010 0.008 0.244
(0.333, 0.333, −0.333): −0.172 0.032 0.089 0.274
(0.333, 0.333, 0): −0.347 −0.303 0.345 0.409
(0.333, 0.333, 0.333): −0.254 −0.138 −0.013 0.448
```

With Gaussians of 0.15 eV this mesh has n = 4.4137 states per eV and spin, and its pairs of different states have the weight P = 14.0740 per eV².

As an example of the elements, these are the sizes in meV of pattern 1's ΔH among the levels nearest the Fermi level at (0.333, 0, 0.333), which lie at −0.692, −0.505, −0.244, −0.010, 0.008 and 0.244 eV:

```
Group 1
   0.02    3.02    1.04    4.87    3.79    4.09
   3.02    0.11    2.98    6.08    4.89    1.10
   1.04    2.98    0.01    3.63    6.14    8.42
   4.87    6.08    3.63    0.08    2.36    7.02
   3.79    4.89    6.14    2.36    0.28    1.25
   4.09    1.10    8.42    7.02    1.25    0.10
Group 2
   6.32    3.33    4.41    2.76    1.07    2.88
   3.33    5.91    1.85    6.01    1.66    7.26
   4.41    1.85    2.66    7.63    4.80   12.83
   2.76    6.01    7.63    6.44    1.64    8.83
   1.07    1.66    4.80    1.64    8.34    4.86
   2.88    7.26   12.83    8.83    4.86    1.71
Group 3
   7.81    3.45    4.89    1.36    2.89    6.64
   3.45    7.00    7.41    1.92    2.10    1.40
   4.89    7.41    6.54    6.23    1.52    5.33
   1.36    1.92    6.23    3.79    5.11    8.44
   2.89    2.10    1.52    5.11    6.45    4.86
   6.64    1.40    5.33    8.44    4.86    1.35
Group 4
   3.97    2.76    2.87    5.16    2.55    4.08
   2.76    0.51    1.23    0.94    1.75    3.09
   2.87    1.23    1.26    5.53    0.93    3.37
   5.16    0.94    5.53    6.03    6.49    6.26
   2.55    1.75    0.93    6.49    1.10    5.64
   4.08    3.09    3.37    6.26    5.64    6.16
Group 5
   3.13    2.18    7.71    2.44    1.15    2.01
   2.18    0.20    6.45    3.97    2.95    1.85
   7.71    6.45    1.40    3.48    4.00    0.74
   2.44    3.97    3.48    3.39    0.56    3.50
   1.15    2.95    4.00    0.56    1.95    1.98
   2.01    1.85    0.74    3.50    1.98    0.85
```

Pattern 1. VASP's last line for each group, forward and then reversed:

```
   1 F= -.12024411E+04 E0= -.12023886E+04  d E =-.104941E+00
   1 F= -.12024411E+04 E0= -.12023886E+04  d E =-.104967E+00
   1 F= -.12024337E+04 E0= -.12023816E+04  d E =-.104183E+00
   1 F= -.12024360E+04 E0= -.12023832E+04  d E =-.105576E+00
   1 F= -.12024348E+04 E0= -.12023823E+04  d E =-.104848E+00
   1 F= -.12024372E+04 E0= -.12023846E+04  d E =-.105197E+00
   1 F= -.12024327E+04 E0= -.12023807E+04  d E =-.103929E+00
   1 F= -.12024329E+04 E0= -.12023799E+04  d E =-.105954E+00
   1 F= -.12024308E+04 E0= -.12023784E+04  d E =-.104809E+00
   1 F= -.12024306E+04 E0= -.12023780E+04  d E =-.105212E+00
```

| Group | A² (meV) | DFT's work (meV) | S (meV²/eV²) | D (meV²) | Mean square (meV²) | Its λ |
| --- | --- | --- | --- | --- | --- | --- |
| 1 | 0.4626 | 7.54 | 187.274 | 0.035 | 9.623 | 0.0754 |
| 2 | 1.1323 | 19.82 | 423.971 | 17.174 | 26.530 | 0.0915 |
| 3 | 0.7312 | 17.08 | 261.628 | 18.900 | 18.676 | 0.1020 |
| 4 | 1.0724 | 23.60 | 308.824 | 9.925 | 18.607 | 0.0700 |
| 5 | 1.5095 | 28.21 | 90.539 | 3.768 | 5.693 | 0.0130 |

Pattern 2. VASP's last line for each group, forward and then reversed:

```
   1 F= -.12024395E+04 E0= -.12023870E+04  d E =-.105006E+00
   1 F= -.12024396E+04 E0= -.12023871E+04  d E =-.104973E+00
   1 F= -.12024354E+04 E0= -.12023834E+04  d E =-.104112E+00
   1 F= -.12024382E+04 E0= -.12023854E+04  d E =-.105672E+00
   1 F= -.12024360E+04 E0= -.12023836E+04  d E =-.104727E+00
   1 F= -.12024375E+04 E0= -.12023848E+04  d E =-.105339E+00
   1 F= -.12024405E+04 E0= -.12023880E+04  d E =-.105000E+00
   1 F= -.12024400E+04 E0= -.12023875E+04  d E =-.104912E+00
   1 F= -.12024178E+04 E0= -.12023653E+04  d E =-.105119E+00
   1 F= -.12024180E+04 E0= -.12023656E+04  d E =-.104926E+00
```

| Group | A² (meV) | DFT's work (meV) | S (meV²/eV²) | D (meV²) | Mean square (meV²) | Its λ |
| --- | --- | --- | --- | --- | --- | --- |
| 1 | 0.6010 | 10.00 | 218.446 | 0.066 | 11.232 | 0.0677 |
| 2 | 0.8705 | 15.40 | 350.966 | 25.721 | 25.155 | 0.1128 |
| 3 | 0.6392 | 15.84 | 264.210 | 12.331 | 16.985 | 0.1062 |
| 4 | 0.4200 | 9.29 | 95.380 | 2.371 | 5.554 | 0.0534 |
| 5 | 3.0143 | 53.87 | 239.801 | 17.224 | 17.090 | 0.0196 |

Pattern 3. VASP's last line for each group, forward and then reversed:

```
   1 F= -.12024419E+04 E0= -.12023895E+04  d E =-.104928E+00
   1 F= -.12024419E+04 E0= -.12023895E+04  d E =-.104953E+00
   1 F= -.12024365E+04 E0= -.12023840E+04  d E =-.105029E+00
   1 F= -.12024365E+04 E0= -.12023841E+04  d E =-.104843E+00
   1 F= -.12024369E+04 E0= -.12023846E+04  d E =-.104412E+00
   1 F= -.12024397E+04 E0= -.12023870E+04  d E =-.105370E+00
   1 F= -.12024391E+04 E0= -.12023862E+04  d E =-.105725E+00
   1 F= -.12024391E+04 E0= -.12023870E+04  d E =-.104140E+00
   1 F= -.12024237E+04 E0= -.12023712E+04  d E =-.104985E+00
   1 F= -.12024228E+04 E0= -.12023703E+04  d E =-.104936E+00
```

| Group | A² (meV) | DFT's work (meV) | S (meV²/eV²) | D (meV²) | Mean square (meV²) | Its λ |
| --- | --- | --- | --- | --- | --- | --- |
| 1 | 0.3836 | 4.93 | 115.581 | 0.026 | 5.940 | 0.0561 |
| 2 | 0.9718 | 16.64 | 215.959 | 15.653 | 15.430 | 0.0620 |
| 3 | 0.5744 | 12.72 | 249.463 | 9.798 | 15.525 | 0.1080 |
| 4 | 0.5125 | 11.44 | 146.926 | 5.650 | 9.110 | 0.0717 |
| 5 | 2.2916 | 43.26 | 122.109 | 11.655 | 9.503 | 0.0143 |

Here N = 3 × 1.4184 = 4.2551 per eV, which is kept at every width. Averaged over the patterns:

| Group | r | Frequency times √r (THz) | λ at 0.05 eV | λ at 0.1 eV | λ at 0.15 eV | λ at 0.2 eV | λ at 0.3 eV |
| --- | --- | --- | --- | --- | --- | --- | --- |
| 1 | 1.174 | 0.88 | 0.0452 | 0.0528 | 0.0664 | 0.0785 | 0.0971 |
| 2 | 1.090 | 1.40 | 0.0644 | 0.0749 | 0.0887 | 0.0991 | 0.1088 |
| 3 | 1.065 | 1.91 | 0.1146 | 0.0973 | 0.1054 | 0.1124 | 0.1201 |
| 4 | 1.055 | 2.97 | 0.0516 | 0.0603 | 0.0650 | 0.0650 | 0.0626 |
| 5 | 1.232 | 5.37 | 0.0143 | 0.0137 | 0.0156 | 0.0185 | 0.0237 |
| Sum |  |  | 0.2900 | 0.2991 | 0.3412 | 0.3735 | 0.4123 |

### The small supercell, of 10 atoms

Its vectors are 6.31, 6.85 and 9.64 Å long. The potential's phonons, in THz, are:

```
0.94 1.05 1.07 1.31 1.33 1.42 1.55 1.61 1.65 1.66 1.77 1.82 1.98 2.01 2.19 2.49
2.52 2.56 2.78 3.08 3.55 3.56 4.35 4.48 4.58 4.65 6.42
```

| Group | Modes | From (THz) | To (THz) | Geometric mean (THz) | Share on K | Share on As | Share on Po |
| --- | --- | --- | --- | --- | --- | --- | --- |
| 1 | 5 | 0.94 | 1.33 | 1.13 | 0.04 | 0.11 | 0.85 |
| 2 | 7 | 1.42 | 1.82 | 1.64 | 0.20 | 0.06 | 0.74 |
| 3 | 6 | 1.98 | 2.56 | 2.28 | 0.31 | 0.06 | 0.63 |
| 4 | 4 | 2.78 | 3.56 | 3.23 | 0.58 | 0.01 | 0.41 |
| 5 | 5 | 4.35 | 6.42 | 4.84 | 0.01 | 0.86 | 0.13 |

At rest, on a 5×4×3 mesh of 30 distinct wave vectors, VASP gave the lines below. Each batch of displaced runs had its own run at rest, so n and P can differ in their last digits from those shown.

```
       N       E                     dE             d eps       ncg     rms          rms(c)
DAV:   1    -0.400812715102E+03   -0.40081E+03   -0.25459E+00  7203   0.163E+01    0.111E+00
DAV:   2    -0.400821650022E+03   -0.89349E-02   -0.18508E-01  8289   0.538E+00    0.672E-01
DAV:   3    -0.400823979196E+03   -0.23292E-02   -0.27880E-02  7857   0.158E+00    0.290E-01
DAV:   4    -0.400824718257E+03   -0.73906E-03   -0.39574E-03  8784   0.973E-01    0.902E-02
DAV:   5    -0.400824840228E+03   -0.12197E-03   -0.84592E-04  7947   0.292E-01    0.420E-02
DAV:   6    -0.400824838526E+03    0.17018E-05   -0.10727E-04  8010   0.196E-01    0.371E-02
DAV:   7    -0.400824835558E+03    0.29682E-05   -0.38576E-05  7488   0.198E-01    0.136E-02
DAV:   8    -0.400824835794E+03   -0.23591E-06   -0.15395E-05  6102   0.762E-02    0.282E-03
DAV:   9    -0.400824836001E+03   -0.20665E-06   -0.20354E-06  3825   0.296E-02
   1 F= -.40082484E+03 E0= -.40081335E+03  d E =-.229639E-01
 E-fermi :   2.2143
```

The root mean square force is 0.022 eV/Å. The levels within 0.45 eV of the Fermi level, measured from it, are:

```
(0, 0.125, −0.333): −0.191 0.211
(0, 0.125, 0): −0.249 0.423
(0, 0.125, 0.333): −0.309 0.261
(0, 0.375, −0.333): −0.040
(0, 0.375, 0.333): 0.244
(0.2, −0.375, −0.333): −0.400 0.325
(0.2, −0.375, 0.333): 0.091
(0.2, −0.125, −0.333): −0.311 0.369
(0.2, −0.125, 0): −0.346 0.380
(0.2, −0.125, 0.333): −0.146 0.213
(0.2, 0.125, −0.333): −0.103 0.144
(0.2, 0.125, 0): −0.145 0.371
(0.2, 0.125, 0.333): −0.382 0.351
(0.2, 0.375, −0.333): 0.042
(0.2, 0.375, 0.333): −0.373 0.373
(0.4, −0.375, −0.333): −0.250 0.418
(0.4, −0.375, 0.333): 0.196
(0.4, −0.125, −0.333): −0.328
(0.4, −0.125, 0): −0.279
(0.4, −0.125, 0.333): 0.013 0.237
(0.4, 0.125, −0.333): −0.015 0.290
(0.4, 0.125, 0): −0.165
(0.4, 0.125, 0.333): −0.344 0.333
(0.4, 0.375, −0.333): 0.154
(0.4, 0.375, 0): −0.394
(0.4, 0.375, 0.333): −0.259 0.406
```

With Gaussians of 0.15 eV this mesh has n = 1.1667 states per eV and spin, and its pairs of different states have the weight P = 0.6778 per eV².

As an example of the elements, these are the sizes in meV of pattern 1's ΔH among the levels nearest the Fermi level at (0.2, 0.125, −0.333), which lie at −1.155, −0.855, −0.103, 0.144, 1.204 and 1.308 eV:

```
Group 1
   4.78    9.52   16.12   12.12    3.68    4.79
   9.52    7.78    2.29    4.91    4.53   10.47
  16.12    2.29    2.32    6.53   10.91   10.11
  12.12    4.91    6.53    2.76    7.80    5.97
   3.68    4.53   10.91    7.80    7.69    4.40
   4.79   10.47   10.11    5.97    4.40    3.83
Group 2
   7.92    6.79    2.84   10.12   14.32    3.79
   6.79   17.13   13.92    3.39    2.42    5.83
   2.84   13.92    8.22   12.20    9.30   11.84
  10.12    3.39   12.20    7.32    2.21    8.82
  14.32    2.42    9.30    2.21    7.64   19.80
   3.79    5.83   11.84    8.82   19.80    2.84
Group 3
  11.03    6.44    8.23    5.07   10.46    3.63
   6.44    1.16    8.94    7.48    0.91   12.03
   8.23    8.94    5.34    9.19    2.54    3.67
   5.07    7.48    9.19    0.05    8.07    3.50
  10.46    0.91    2.54    8.07    2.10    1.33
   3.63   12.03    3.67    3.50    1.33   18.20
Group 4
   4.26    2.57    0.33    0.24    6.49    0.27
   2.57    0.50    6.81    6.51    1.86    1.52
   0.33    6.81    0.45    0.16    5.94    3.76
   0.24    6.51    0.16    9.05    4.60    4.36
   6.49    1.86    5.94    4.60    8.80    9.55
   0.27    1.52    3.76    4.36    9.55    0.64
Group 5
   2.87   12.47    3.36    5.24    5.81    2.75
  12.47   37.30   34.07    6.54   11.48   17.74
   3.36   34.07    6.38    6.78    6.21   18.41
   5.24    6.54    6.78   18.97    7.54    0.88
   5.81   11.48    6.21    7.54    1.14    4.38
   2.75   17.74   18.41    0.88    4.38   41.13
```

Pattern 1. VASP's last line for each group, forward and then reversed:

```
   1 F= -.40082304E+03 E0= -.40081151E+03  d E =-.230676E-01
   1 F= -.40082251E+03 E0= -.40081108E+03  d E =-.228682E-01
   1 F= -.40082229E+03 E0= -.40081082E+03  d E =-.229564E-01
   1 F= -.40082087E+03 E0= -.40080935E+03  d E =-.230259E-01
   1 F= -.40082385E+03 E0= -.40081270E+03  d E =-.223064E-01
   1 F= -.40081971E+03 E0= -.40080788E+03  d E =-.236637E-01
   1 F= -.40082065E+03 E0= -.40080880E+03  d E =-.236831E-01
   1 F= -.40082222E+03 E0= -.40081109E+03  d E =-.222521E-01
   1 F= -.40081321E+03 E0= -.40080232E+03  d E =-.217838E-01
   1 F= -.40081088E+03 E0= -.40079873E+03  d E =-.242969E-01
```

| Group | A² (meV) | DFT's work (meV) | S (meV²/eV²) | D (meV²) | Mean square (meV²) | Its λ |
| --- | --- | --- | --- | --- | --- | --- |
| 1 | 0.7174 | 4.05 | 35.647 | 16.973 | 34.710 | 0.0595 |
| 2 | 0.8387 | 6.68 | 57.696 | 25.313 | 55.096 | 0.0842 |
| 3 | 0.9977 | 6.10 | 48.912 | 30.799 | 51.397 | 0.0712 |
| 4 | 1.6321 | 6.85 | 3.241 | 24.328 | 14.594 | 0.0126 |
| 5 | 4.0549 | 29.12 | 32.595 | 77.629 | 62.920 | 0.0169 |

Pattern 2. VASP's last line for each group, forward and then reversed:

```
   1 F= -.40082203E+03 E0= -.40081049E+03  d E =-.230789E-01
   1 F= -.40082174E+03 E0= -.40081032E+03  d E =-.228295E-01
   1 F= -.40081897E+03 E0= -.40080819E+03  d E =-.215639E-01
   1 F= -.40081872E+03 E0= -.40080661E+03  d E =-.242320E-01
   1 F= -.40082362E+03 E0= -.40081249E+03  d E =-.222571E-01
   1 F= -.40081942E+03 E0= -.40080756E+03  d E =-.237336E-01
   1 F= -.40082231E+03 E0= -.40081123E+03  d E =-.221660E-01
   1 F= -.40082053E+03 E0= -.40080865E+03  d E =-.237722E-01
   1 F= -.40081579E+03 E0= -.40080468E+03  d E =-.222365E-01
   1 F= -.40081425E+03 E0= -.40080236E+03  d E =-.237844E-01
```

| Group | A² (meV) | DFT's work (meV) | S (meV²/eV²) | D (meV²) | Mean square (meV²) | Its λ |
| --- | --- | --- | --- | --- | --- | --- |
| 1 | 1.0043 | 5.93 | 29.035 | 8.882 | 25.791 | 0.0316 |
| 2 | 1.6362 | 11.77 | 262.725 | 229.311 | 308.144 | 0.2413 |
| 3 | 1.0755 | 6.55 | 49.554 | 33.324 | 53.137 | 0.0683 |
| 4 | 1.6496 | 6.74 | 10.174 | 32.462 | 23.772 | 0.0204 |
| 5 | 3.2135 | 19.69 | 12.877 | 36.694 | 27.882 | 0.0095 |

Pattern 3. VASP's last line for each group, forward and then reversed:

```
   1 F= -.40082179E+03 E0= -.40081022E+03  d E =-.231493E-01
   1 F= -.40082105E+03 E0= -.40080966E+03  d E =-.227759E-01
   1 F= -.40081856E+03 E0= -.40080721E+03  d E =-.226954E-01
   1 F= -.40081741E+03 E0= -.40080577E+03  d E =-.232826E-01
   1 F= -.40082228E+03 E0= -.40081068E+03  d E =-.232020E-01
   1 F= -.40082166E+03 E0= -.40081028E+03  d E =-.227492E-01
   1 F= -.40081992E+03 E0= -.40080792E+03  d E =-.239928E-01
   1 F= -.40082208E+03 E0= -.40081110E+03  d E =-.219584E-01
   1 F= -.40081507E+03 E0= -.40080387E+03  d E =-.223951E-01
   1 F= -.40081390E+03 E0= -.40080210E+03  d E =-.236039E-01
```

| Group | A² (meV) | DFT's work (meV) | S (meV²/eV²) | D (meV²) | Mean square (meV²) | Its λ |
| --- | --- | --- | --- | --- | --- | --- |
| 1 | 1.2418 | 7.14 | 135.362 | 34.137 | 116.587 | 0.1155 |
| 2 | 1.6788 | 13.59 | 71.615 | 25.993 | 65.665 | 0.0501 |
| 3 | 0.9121 | 5.70 | 28.269 | 16.996 | 29.301 | 0.0444 |
| 4 | 1.8851 | 7.09 | 54.644 | 64.370 | 72.462 | 0.0543 |
| 5 | 3.3524 | 20.77 | 18.445 | 27.861 | 27.538 | 0.0090 |

Here N = 1 × 1.4184 = 1.4184 per eV, which is kept at every width. Averaged over the patterns:

| Group | r | Frequency times √r (THz) | λ at 0.05 eV | λ at 0.1 eV | λ at 0.15 eV | λ at 0.2 eV | λ at 0.3 eV |
| --- | --- | --- | --- | --- | --- | --- | --- |
| 1 | 1.153 | 1.21 | 0.0246 | 0.0557 | 0.0689 | 0.0654 | 0.0673 |
| 2 | 1.107 | 1.72 | 0.0744 | 0.1220 | 0.1252 | 0.1225 | 0.1247 |
| 3 | 1.026 | 2.31 | 0.0137 | 0.0512 | 0.0613 | 0.0651 | 0.0747 |
| 4 | 1.004 | 3.23 | 0.0289 | 0.0279 | 0.0291 | 0.0296 | 0.0279 |
| 5 | 1.300 | 5.52 | 0.0047 | 0.0112 | 0.0118 | 0.0132 | 0.0168 |
| Sum |  |  | 0.1463 | 0.2680 | 0.2963 | 0.2958 | 0.3114 |

### The coupling and the temperature

| Gaussians' width (eV) | States per eV and atom at the Fermi level | λ in 30 atoms, at a fixed density of states | λ in 10 atoms, at a fixed density of states |
| --- | --- | --- | --- |
| 0.05 | 0.3239 | 0.290 | 0.146 |
| 0.1 | 0.2837 | 0.299 | 0.268 |
| 0.15 | 0.2805 | 0.341 | 0.296 |
| 0.2 | 0.2860 | 0.373 | 0.296 |
| 0.3 | 0.2967 | 0.412 | 0.311 |

The main supercell's patterns give 0.352, 0.360 and 0.312 at 0.15 eV, and their mean is λ = 0.341. Each group's standard deviation over the patterns, as a share of its mean and pooled over the supercells, is 0.45, 0.61, 0.17, 0.55 and 0.31. Times its part of λ and over √3, these give 0.0173, 0.0313, 0.0104, 0.0206 and 0.0028, which in quadrature are the sampling error. The other errors are the difference from the smaller supercell, the average's largest change over the widths at which its mesh keeps half its density of states, and the density of states' error, given above:

| Sampling | Difference from the smaller cell, its sampling included | Gaussians' width in the average | In the density of states | In quadrature |
| --- | --- | --- | --- | --- |
| 0.043 | 0.045 | 0.071 | 0.011 | 0.095 |

At 47.99 K for each THz the groups' frequencies are 42, 67, 92, 143 and 258 K. Weighted by their parts of λ, their logarithmic mean is ω_log = 83 K and their root mean square is ω₂ = 105 K.

Allen and Dynes's formula is Tc = f₁ f₂ (ω_log/1.2) exp[−1.04 (1 + λ)/(λ − μ* (1 + 0.62 λ))], with f₁ = [1 + (λ/(2.46 (1 + 3.8 μ*)))^(3/2)]^(1/3) and f₂ = 1 + (ω₂/ω_log − 1) λ²/(λ² + (1.82 (1 + 6.3 μ*) ω₂/ω_log)²). It is zero where the denominator isn't positive. For μ* = 0.1 the denominator is 0.220, f₁ = 1.011 and f₂ = 1.002. In K, at λ and at the two ends of its bar:

| Coulomb repulsion μ*, a setting | At λ = 0.34 | At λ = 0.25 | At λ = 0.44 |
| --- | --- | --- | --- |
| 0 | 1.2 | 0.36 | 2.3 |
| 0.1 | 0.12 | under 0.01 | 0.56 |
| 0.13 | 0.04 | under 0.01 | 0.28 |
| 0.16 | under 0.01 | under 0.01 | 0.11 |

The electrons' heat capacity is γT, with γ = (π²k²/3) × 0.2837 per eV and atom × (1 + λ) = 0.897 mJ/K² for a mole of atoms.

The density's relative error, 0.033, moves both factors, and λ's other errors come to 0.094, so γ's bar is 0.669 × √(0.094² + [0.033 × (1 + 2λ)]²) = 0.073 mJ/K². The smaller supercell has ω_log = 90 K.

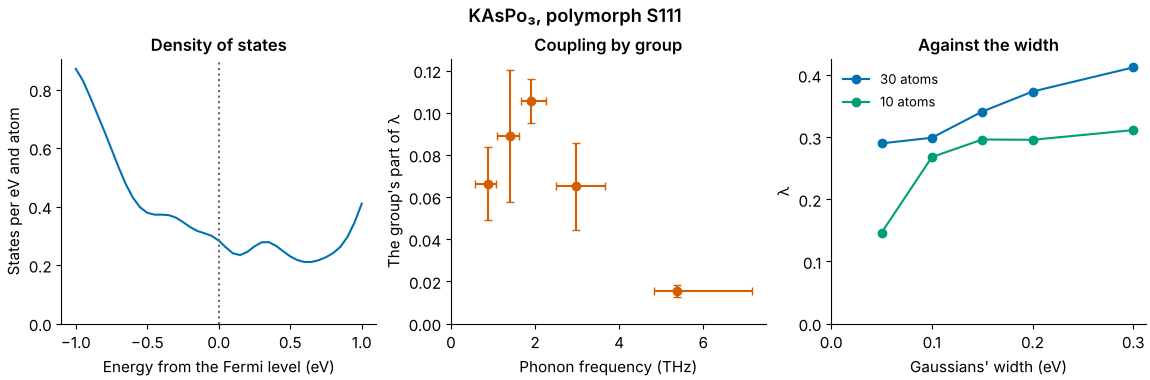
The density of states of both spins, with Gaussians of 0.1 eV (left). Each group of phonons' part of the coupling λ in the main supercell, with its range of frequencies and its sampling error (middle). The whole of λ against the width of the Gaussians that stand for the Fermi surface, at a fixed density of states (right).

### Limits

The main supercell holds 3 of the phonons' wave vectors, and the smaller one Γ alone. In the smaller one, pairs of different states have 50% of the weight, against 72% in the main one, and the states' own shifts stand in for the rest.

The Coulomb repulsion μ* wasn't calculated, so the temperature is given for several settings, and always with the same mean phonon.

Every mode takes its group's mean correction to the stiffness, though the coupling itself softens the modes that couple most. Using the mean therefore tends to underestimate λ, which no bar covers.

The theory is isotropic and harmonic. Spin polarisation, spin fluctuations and spin–orbit coupling are left out, and no bar covers those or the functional's error.

Relaxed in PET-MAD the atoms moved by up to 0.16 Å, so its curvatures were taken at DFT's positions.

### Wall time and hardware

Phonons by finite displacements in PET-MAD, supercells of 30 and 10 atoms: 20 s of wall time on 16 virtual x86-64 CPUs (AMD EPYC), loading included

## Field gradients at the nuclei of KAsPo3, polymorph S111

A nucleus with a spin above 1/2 isn't spherical, so its energy depends on its direction in the gradient of the electric field at its site. That gradient is a traceless tensor, zero at a cubic site, and comes mostly from the atom's own p and d electrons close to the nucleus. It is therefore a sensitive mark of how a site is bonded. Its principal values are ordered so that |Vxx| ≤ |Vyy| ≤ |Vzz|, and it is described by Vzz and the asymmetry η = |Vxx − Vyy|/|Vzz|. The sign of Vzz means little where η is near 1.

VASP finds the tensor from the all-electron density that the PAW method rebuilds inside each atom. The structures are held as they were relaxed in r²SCAN+rVV10, and the dispersion term, which hardly touches the density, is left out here. Each run is made in r²SCAN and again in LAK, a meta-GGA of another design, and the difference is the error bar. Each functional has its own zero of total energy, so the two energies can't be compared. The bar shows how far a value hangs on the functional, and leaves out the error of the structure, vibrations and spin–orbit coupling. Like atoms' values are averaged. A gradient under 0.005×10²¹ V/m² is within the numerical noise, and gets no η or coupling.

The coupling C_Q = eQVzz/h sets the levels of H = h C_Q [3Iz² − I(I + 1) + η(Ix² − Iy²)]/(4I(2I − 1)), whose transitions in no magnetic field are the lines of quadrupole resonance. Nuclear constants, which are inputs: ³⁹K, spin 3/2, Q = 60.3 mb; ⁷⁵As, spin 3/2, Q = 311 mb.

Polymorph S111 has the space group P-1 and 10 atoms in its cell. Taken as metals: KAsPo3, K2Po5, As, Po.

For reference, K2Po5, As and Po are relaxed in the same way and put through the same calculation. They made up the lowest mixture of competing phases at 0 K in the learned potential of the structure search. DFT may favour another mixture, so a sample that split could hold other phases, with other spectra.

### KAsPo3, polymorph S111

Within 0.02 Å its space group is P-1, and its cell of 10 atoms has these vectors in Å, which fix x, y and z: a₁ = (6.3082, -0.0125, -0.0077); a₂ = (3.0102, 6.1566, 0.0086); a₃ = (2.0470, -0.0953, 9.4158). Each atom's number in VASP's tables for this cell (a supercell has its own), its site and its fractional coordinates are:

```
  1 K1    0.04945 0.61678 0.23354
  2 K1    0.95055 0.38322 0.76646
  3 As1   0.70723 0.36088 0.47986
  4 As1   0.29277 0.63912 0.52014
  5 Po1   0.53449 0.77581 0.05713
  6 Po2   0.27469 0.74234 0.79427
  7 Po3   0.59606 0.04505 0.62932
  8 Po1   0.46551 0.22419 0.94287
  9 Po2   0.72531 0.25766 0.20573
 10 Po3   0.40394 0.95495 0.37068
```

| Site | Atoms in the cell | Neighbours (within 1.2 times either atom's nearest, as they are or scaled by covalent radii, with no atom but hydrogen between; a cation among anions lists only those) |
| --- | --- | --- |
| K1 | 2 | 10 Po at 3.68–4.32 Å |
| As1 | 2 | 2 Po at 2.76 Å |
| Po1 | 2 | 4 Po at 3.05–3.50 Å; 3 K at 3.68–3.74 Å |
| Po2 | 2 | 1 As at 2.76 Å; 3 Po at 3.37–3.56 Å; 4 K at 3.84–4.31 Å |
| Po3 | 2 | 1 As at 2.76 Å; 2 Po at 3.16–3.20 Å; 1 Po at 3.56 Å; 1 K at 3.70 Å; 2 K at 4.29–4.32 Å |

The main run is in r²SCAN, on a 8×7×5 mesh of k-points. Its settings, its last cycles and its gradients are:

```
ENCUT = 600
LASPH = True
EDIFF = 2e-06
ISMEAR = 0
SIGMA = 0.1
METAGGA = R2SCAN
LEFG = True

       N       E                     dE             d eps       ncg     rms          rms(c)
DAV:   6    -0.405677640409E+03   -0.12010E-04   -0.10018E-04 38728   0.130E-01    0.589E-02
DAV:   7    -0.405677635590E+03    0.48188E-05   -0.45429E-05 32384   0.844E-02    0.109E-02
DAV:   8    -0.405677637193E+03   -0.16025E-05   -0.83732E-06 21936   0.292E-02
   1 F= -.40567764E+03 E0= -.40567138E+03  d E =-.125176E-01

Electric field gradients (V/A^2)
---------------------------------------------------------------------
 ion       V_xx      V_yy      V_zz      V_xy      V_xz      V_yz
---------------------------------------------------------------------
   1      -7.144     3.128     4.017     4.311    -0.058    -1.211
   2      -7.144     3.128     4.017     4.311    -0.058    -1.211
   3     -97.473    68.475    28.999    -0.073   -37.710   -17.493
   4     -97.473    68.475    28.999    -0.073   -37.710   -17.493
   5   -1158.894   476.268   682.626   407.571   343.353  -241.611
   6    -468.697  -623.542  1092.239   257.272   630.749   162.133
   7    -433.572  -246.309   679.881  1015.945    24.149   -54.430
   8   -1158.894   476.268   682.626   407.571   343.353  -241.611
   9    -468.697  -623.542  1092.239   257.272   630.749   162.133
  10    -433.572  -246.309   679.881  1015.945    24.149   -54.430
```

For an error bar it is repeated in LAK, on a 8×7×5 mesh of k-points. Its settings, its last cycles and its gradients are:

```
ENCUT = 600
LASPH = True
EDIFF = 2e-06
ISMEAR = 0
SIGMA = 0.1
METAGGA = LAK
LEFG = True

       N       E                     dE             d eps       ncg     rms          rms(c)
DAV:   8     0.349811282532E+03   -0.11330E-04   -0.25937E-05 30344   0.406E-02    0.457E-03
DAV:   9     0.349811279173E+03   -0.33590E-05   -0.57421E-06 20064   0.217E-02    0.244E-03
DAV:  10     0.349811279812E+03    0.63917E-06   -0.11010E-06 15792   0.142E-02
   1 F= 0.34981128E+03 E0= 0.34981789E+03  d E =-.132108E-01

Electric field gradients (V/A^2)
---------------------------------------------------------------------
 ion       V_xx      V_yy      V_zz      V_xy      V_xz      V_yz
---------------------------------------------------------------------
   1      -6.256     3.038     3.219     3.960    -0.295    -0.854
   2      -6.256     3.038     3.219     3.960    -0.295    -0.854
   3    -109.468    74.118    35.350    -4.290   -41.049   -15.405
   4    -109.468    74.118    35.350    -4.290   -41.049   -15.405
   5   -1090.941   451.770   639.172   378.849   302.913  -199.507
   6    -451.854  -579.324  1031.178   254.135   580.789   155.183
   7    -406.154  -223.235   629.389   958.004     7.316   -53.747
   8   -1090.941   451.770   639.172   378.849   302.913  -199.507
   9    -451.854  -579.324  1031.178   254.135   580.789   155.183
  10    -406.154  -223.235   629.389   958.004     7.316   -53.747
```

At As1, atom 3 of the table, the tensor's principal values are 31.71, 76.29 and -107.99 V/Å². As 1 V/Å² is 10²⁰ V/m², Vzz = -10.799×10²¹ V/m², and η = |3.171 − (7.629)|/10.799 = 0.41. Its coupling is C_Q = eQVzz/h = 0.02418 × (311) × (-10.799) = -81.209 MHz.

| Site | Atoms | Vzz (10²¹ V/m²) | η |
| --- | --- | --- | --- |
| K1 | 2 | -0.872 ± 0.101 | 0.28 ± 0.01 |
| As1 | 2 | -10.799 ± 1.264 | 0.41 ± 0.09 |
| Po1 | 2 | -133.072 ± 8.991 | 0.27 ± 0.03 |
| Po2 | 2 | +134.444 ± 8.395 | 0.28 ± 0.02 |
| Po3 | 2 | -136.165 ± 8.369 | 0.04 ± 0.02 |

| Site | Nucleus | C_Q (MHz) | Lines with no applied or hyperfine field (MHz) |
| --- | --- | --- | --- |
| K1 | ³⁹K | -1.27 ± 0.15 | 0.64 |
| As1 | ⁷⁵As | -81.2 ± 9.5 | 41.7 |

### K2Po5, a competing phase

Within 0.02 Å its space group is Cmcm, and its cell of 14 atoms has these vectors in Å, which fix x, y and z: a₁ = (6.1818, -4.5459, 0.0100); a₂ = (6.1818, 4.5459, 0.0100); a₃ = (-0.0044, 0.0000, 10.0650). Each atom's number in VASP's tables for this cell (a supercell has its own), its site and its fractional coordinates are:

```
  1 K1    0.55554 0.55554 0.24997
  2 K1    0.44565 0.44565 0.75032
  3 K2    0.18637 0.18638 0.25018
  4 K2    0.81480 0.81480 0.74941
  5 Po1   0.86494 0.37642 0.96319
  6 Po1   0.62431 0.13643 0.03664
  7 Po1   0.86450 0.37728 0.53654
  8 Po1   0.62380 0.13661 0.46316
  9 Po1   0.13643 0.62431 0.03664
 10 Po1   0.37642 0.86494 0.96319
 11 Po1   0.13661 0.62380 0.46316
 12 Po1   0.37728 0.86450 0.53654
 13 Po2   0.87562 0.87562 0.25013
 14 Po2   0.12542 0.12542 0.74963
```

| Site | Atoms in the cell | Neighbours (within 1.2 times either atom's nearest, as they are or scaled by covalent radii, with no atom but hydrogen between; a cation among anions lists only those) |
| --- | --- | --- |
| K1 | 2 | 9 Po at 3.73–3.96 Å |
| K2 | 2 | 9 Po at 3.79–3.91 Å |
| Po1 | 8 | 3 Po at 3.06–3.30 Å; 4 K at 3.73–3.91 Å |
| Po2 | 2 | 4 Po at 3.17 Å; 2 K at 3.84–3.96 Å |

The main run is in r²SCAN, on a 6×6×4 mesh of k-points. Its settings, its last cycles and its gradients are:

```
ENCUT = 600
LASPH = True
EDIFF = 2.8e-06
ISMEAR = 0
SIGMA = 0.1
METAGGA = R2SCAN
LEFG = True

       N       E                     dE             d eps       ncg     rms          rms(c)
DAV:   7    -0.635014146001E+03   -0.78000E-06   -0.67568E-05 15424   0.948E-02    0.255E-02
DAV:   8    -0.635014149364E+03   -0.33634E-05   -0.55474E-06  7848   0.580E-02    0.486E-03
DAV:   9    -0.635014149518E+03   -0.15422E-06   -0.41047E-06  7192   0.203E-02
   1 F= -.63501415E+03 E0= -.63500720E+03  d E =-.138932E-01

Electric field gradients (V/A^2)
---------------------------------------------------------------------
 ion       V_xx      V_yy      V_zz      V_xy      V_xz      V_yz
---------------------------------------------------------------------
   1      -1.391     3.076    -1.685     0.000    -0.017     0.000
   2      -1.350     3.058    -1.709     0.000     0.015    -0.000
   3       3.086     3.026    -6.112     0.000    -0.034     0.000
   4       3.067     3.024    -6.091    -0.000    -0.019    -0.000
   5    1084.808  -517.573  -567.235    63.353  -218.836   530.765
   6    1083.132  -515.166  -567.966   -65.274  -219.128  -527.919
   7    1079.426  -510.889  -568.536    62.374   214.774  -527.831
   8    1078.106  -509.564  -568.542   -62.541   215.098   529.504
   9    1083.132  -515.166  -567.966    65.274  -219.128   527.919
  10    1084.808  -517.573  -567.235   -63.353  -218.836  -530.765
  11    1078.106  -509.564  -568.542    62.541   215.098  -529.504
  12    1079.426  -510.889  -568.536   -62.374   214.774   527.831
  13   -1856.001   923.854   932.148    -0.000    -1.017     0.000
  14   -1855.259   923.033   932.226     0.000    -2.391     0.000
```

For an error bar it is repeated in LAK, on a 6×6×4 mesh of k-points. Its settings, its last cycles and its gradients are:

```
ENCUT = 600
LASPH = True
EDIFF = 2.8e-06
ISMEAR = 0
SIGMA = 0.1
METAGGA = LAK
LEFG = True

       N       E                     dE             d eps       ncg     rms          rms(c)
DAV:   7     0.536835105956E+03   -0.42840E-04   -0.58473E-04 16208   0.187E-01    0.232E-02
DAV:   8     0.536835103990E+03   -0.19659E-05   -0.29560E-05 13864   0.845E-02    0.865E-03
DAV:   9     0.536835104602E+03    0.61221E-06   -0.18202E-05 11632   0.389E-02
   1 F= 0.53683510E+03 E0= 0.53684270E+03  d E =-.151892E-01

Electric field gradients (V/A^2)
---------------------------------------------------------------------
 ion       V_xx      V_yy      V_zz      V_xy      V_xz      V_yz
---------------------------------------------------------------------
   1      -2.101     3.242    -1.141     0.000    -0.019     0.000
   2      -2.063     3.226    -1.163    -0.000     0.006    -0.000
   3       2.436     2.908    -5.344     0.000    -0.039     0.000
   4       2.411     2.908    -5.319    -0.000    -0.023    -0.000
   5     993.557  -467.542  -526.014    62.165  -209.390   522.067
   6     992.095  -465.189  -526.906   -63.747  -209.682  -519.159
   7     987.285  -460.425  -526.860    61.048   204.396  -519.400
   8     985.994  -459.222  -526.773   -61.185   204.704   521.086
   9     992.095  -465.189  -526.906    63.747  -209.682   519.159
  10     993.557  -467.542  -526.014   -62.165  -209.390  -522.067
  11     985.994  -459.222  -526.773    61.185   204.704  -521.086
  12     987.285  -460.425  -526.860   -61.048   204.396   519.400
  13   -1705.522   848.881   856.641    -0.000    -0.800     0.000
  14   -1704.810   848.121   856.689    -0.000    -2.145     0.000
```

At K2, atom 3 of the table, the tensor's principal values are 3.02, 3.08 and -6.10 V/Å². As 1 V/Å² is 10²⁰ V/m², Vzz = -0.610×10²¹ V/m², and η = |0.302 − (0.308)|/0.610 = 0.01. Its coupling is C_Q = eQVzz/h = 0.02418 × (60.3) × (-0.610) = -0.890 MHz.

| Site | Atoms | Vzz (10²¹ V/m²) | η |
| --- | --- | --- | --- |
| K1 | 2 | +0.307 ± 0.017 | 0.11 ± 0.18 |
| K2 | 2 | -0.610 ± 0.077 | 0.01 ± 0.08 |
| Po1 | 8 | +110.945 ± 7.464 | 0.96 ± <0.01 |
| Po2 | 2 | -185.563 ± 15.046 | 0.00 ± <0.01 |

| Site | Nucleus | C_Q (MHz) | Lines with no applied or hyperfine field (MHz) |
| --- | --- | --- | --- |
| K1 | ³⁹K | +0.447 ± 0.024 | 0.224 |
| K2 | ³⁹K | -0.890 ± 0.112 | 0.445 |

### As, a competing phase

Within 0.02 Å its space group is C2/m, and its cell of 2 atoms has these vectors in Å, which fix x, y and z: a₁ = (3.2683, -1.8763, 0.0011); a₂ = (3.2683, 1.8763, 0.0011); a₃ = (1.0708, 1.8763, 3.5552). Each atom's number in VASP's tables for this cell (a supercell has its own), its site and its fractional coordinates are:

```
  1 As1   0.77352 0.95206 0.82145
  2 As1   0.22648 0.04794 0.17855
```

| Site | Atoms in the cell | Neighbours (within 1.2 times either atom's nearest, as they are or scaled by covalent radii, with no atom but hydrogen between; a cation among anions lists only those) |
| --- | --- | --- |
| As1 | 2 | 3 As at 2.51–2.52 Å |

The main run is in r²SCAN, on a 13×15×12 mesh of k-points. Its settings, its last cycles and its gradients are:

```
ENCUT = 600
LASPH = True
EDIFF = 4e-07
ISMEAR = 0
SIGMA = 0.1
METAGGA = R2SCAN
LEFG = True

       N       E                     dE             d eps       ncg     rms          rms(c)
DAV:   6    -0.294459527130E+02    0.60071E-06   -0.38596E-06 61794   0.291E-02    0.234E-03
DAV:   7    -0.294459517804E+02    0.93257E-06   -0.29516E-07 44212   0.105E-02    0.337E-04
DAV:   8    -0.294459518515E+02   -0.71083E-07   -0.81185E-08 31810   0.398E-03
   1 F= -.29445952E+02 E0= -.29445613E+02  d E =-.677172E-03

Electric field gradients (V/A^2)
---------------------------------------------------------------------
 ion       V_xx      V_yy      V_zz      V_xy      V_xz      V_yz
---------------------------------------------------------------------
   1      33.383    31.339   -64.722     0.001    -0.326    -0.003
   2      33.383    31.339   -64.722     0.001    -0.326    -0.003
```

For an error bar it is repeated in LAK, on a 13×15×12 mesh of k-points. Its settings, its last cycles and its gradients are:

```
ENCUT = 600
LASPH = True
EDIFF = 4e-07
ISMEAR = 0
SIGMA = 0.1
METAGGA = LAK
LEFG = True

       N       E                     dE             d eps       ncg     rms          rms(c)
DAV:   9     0.263387877475E+02   -0.17726E-05   -0.79599E-08 31750   0.267E-03    0.204E-04
DAV:  10     0.263387873416E+02   -0.40593E-06   -0.22707E-08 28594   0.161E-03    0.857E-05
DAV:  11     0.263387874157E+02    0.74149E-07   -0.46708E-09 27646   0.794E-04
   1 F= 0.26338787E+02 E0= 0.26339043E+02  d E =-.511389E-03

Electric field gradients (V/A^2)
---------------------------------------------------------------------
 ion       V_xx      V_yy      V_zz      V_xy      V_xz      V_yz
---------------------------------------------------------------------
   1      43.562    41.829   -85.391     0.001    -0.015    -0.003
   2      43.562    41.829   -85.391     0.001    -0.016    -0.003
```

At As1, atom 1 of the table, the tensor's principal values are 31.34, 33.38 and -64.72 V/Å². As 1 V/Å² is 10²⁰ V/m², Vzz = -6.472×10²¹ V/m², and η = |3.134 − (3.338)|/6.472 = 0.03. Its coupling is C_Q = eQVzz/h = 0.02418 × (311) × (-6.472) = -48.671 MHz.

| Site | Atoms | Vzz (10²¹ V/m²) | η |
| --- | --- | --- | --- |
| As1 | 2 | -6.472 ± 2.067 | 0.03 ± 0.01 |

| Site | Nucleus | C_Q (MHz) | Lines with no applied or hyperfine field (MHz) |
| --- | --- | --- | --- |
| As1 | ⁷⁵As | -48.7 ± 15.5 | 24.3 |

### Po, a competing phase

Within 0.02 Å its space group is P3221, and its cell of 3 atoms has these vectors in Å, which fix x, y and z: a₁ = (3.9586, -2.2830, 0.0074); a₂ = (3.9586, 2.2830, 0.0074); a₃ = (-0.0064, 0.0000, 6.2447). Each atom's number in VASP's tables for this cell (a supercell has its own), its site and its fractional coordinates are:

```
  1 Po1   0.00003 0.71466 0.66682
  2 Po1   0.28534 0.99997 0.33318
  3 Po1   0.71469 0.28531 0.00000
```

| Site | Atoms in the cell | Neighbours (within 1.2 times either atom's nearest, as they are or scaled by covalent radii, with no atom but hydrogen between; a cation among anions lists only those) |
| --- | --- | --- |
| Po1 | 3 | 2 Po at 3.07 Å; 4 Po at 3.53 Å |

The main run is in r²SCAN, on a 11×11×7 mesh of k-points. Its settings, its last cycles and its gradients are:

```
ENCUT = 600
LASPH = True
EDIFF = 6e-07
ISMEAR = 0
SIGMA = 0.1
METAGGA = R2SCAN
LEFG = True

       N       E                     dE             d eps       ncg     rms          rms(c)
DAV:   6    -0.178122391932E+03   -0.18922E-05   -0.14467E-06 16160   0.361E-02    0.247E-03
DAV:   7    -0.178122392968E+03   -0.10363E-05   -0.58931E-07 11864   0.189E-02    0.422E-04
DAV:   8    -0.178122393063E+03   -0.95002E-07   -0.24093E-07  9672   0.165E-02
   1 F= -.17812239E+03 E0= -.17812239E+03  d E =-.739165E-05

Electric field gradients (V/A^2)
---------------------------------------------------------------------
 ion       V_xx      V_yy      V_zz      V_xy      V_xz      V_yz
---------------------------------------------------------------------
   1     101.371  -423.489   322.117   450.535  -310.130   537.327
   2     101.371  -423.489   322.117  -450.535  -310.130  -537.327
   3    -683.120   359.485   323.635     0.000   620.056     0.000
```

For an error bar it is repeated in LAK, on a 11×11×7 mesh of k-points. Its settings, its last cycles and its gradients are:

```
ENCUT = 600
LASPH = True
EDIFF = 6e-07
ISMEAR = 0
SIGMA = 0.1
METAGGA = LAK
LEFG = True

       N       E                     dE             d eps       ncg     rms          rms(c)
DAV:   7     0.163333461281E+03   -0.18969E-04   -0.42670E-05 15212   0.518E-02    0.241E-03
DAV:   8     0.163333460543E+03   -0.73812E-06   -0.28745E-06 18336   0.280E-02    0.140E-03
DAV:   9     0.163333460626E+03    0.82718E-07   -0.83659E-07  9736   0.184E-02
   1 F= 0.16333346E+03 E0= 0.16333348E+03  d E =-.389849E-04

Electric field gradients (V/A^2)
---------------------------------------------------------------------
 ion       V_xx      V_yy      V_zz      V_xy      V_xz      V_yz
---------------------------------------------------------------------
   1      89.122  -360.833   271.711   386.419  -269.659   467.439
   2      89.122  -360.833   271.711  -386.419  -269.659  -467.439
   3    -583.337   310.244   273.093     0.000   539.079     0.000
```

At Po1, atom 1 of the table, the tensor's principal values are 360.05, 618.36 and -978.41 V/Å². As 1 V/Å² is 10²⁰ V/m², Vzz = -97.841×10²¹ V/m², and η = |36.005 − (61.836)|/97.841 = 0.26.

| Site | Atoms | Vzz (10²¹ V/m²) | η |
| --- | --- | --- | --- |
| Po1 | 3 | -97.841 ± 13.454 | 0.26 ± <0.01 |

### Pictures

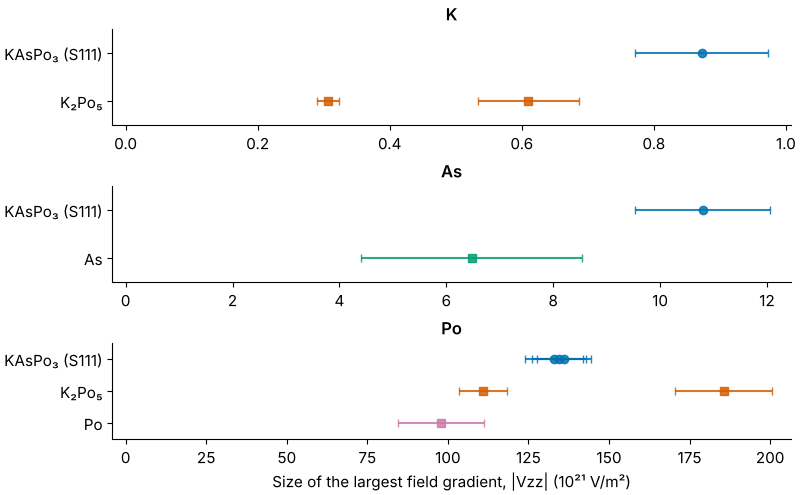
The size of the largest principal field gradient, |Vzz|, at each site of KAsPo3 (S111), as circles, and of its competing phases, as squares, in VASP's r²SCAN. A bar is the change to LAK. Each element has its own scale.


Each is the whole time from the start to the converged result. Like runs can differ several times over from one machine to another.

```
```

## Valence photoemission of KAsPo3, polymorph S111

An X-ray ejects a valence electron from close to a nucleus, where its orbital is much as in the free atom. So the spectrum is the density of filled states, with each element's s, p, d and f parts weighted by that atomic shell's cross-section: I(E) = Σ (σ/s) × D(E), with s the share that is explained below. The weights fall at different rates as the photons harden, so two photon energies tell the orbitals apart.

The states are from r²SCAN, at a cutoff of 500 eV, on the structure that r²SCAN+rVV10 relaxed, and are repeated in LAK, a meta-GGA of another design, for an error bar. Their energies are Kohn–Sham levels, which put localised bands at too small a binding energy. Spin–orbit splitting, satellites, lifetimes and the angle of emission are left out. Spectra are broadened to 0.6 eV at half height.

A cross-section is for a whole electron, while D(E) counts only the part of each state that lies inside the atoms' spheres. So each cross-section is divided by the share of the free atom's orbital that lies inside the same sphere. That is rough where the share is small, as for a cation's empty outer shells.

Nothing bound by more than 34 eV is shown.

Polymorph S111 has the space group P-1 and 10 atoms in its cell. Taken as metals: KAsPo3, K2Po5, As, Po.

For reference, K2Po5, As and Po are relaxed in the same way and put through the same calculation. They made up the lowest mixture of competing phases at 0 K in the learned potential of the structure search. DFT may favour another mixture, so a sample that split could hold other phases, with other spectra.

The cross-sections are calculated for free atoms in their ground configurations, in the Hartree–Fock–Slater model, without relativity. For each electron of a shell l they are σ = (4π²αω/3)[l R(l − 1)² + (l + 1) R(l + 1)²]/(2l + 1), with R the radial dipole integral to the continuum. Each orbital is given the cross-section of the element's outermost shell of that kind. Where the filled s or p shell beneath is in the valence too, states within 6 eV of that deep band's peak are given the deep shell's cross-section instead. A d or f part with no such shell in the valence is mostly the neighbours' tails, and gets no weight.

| Shell | Level in the free atom (eV) | Barns per electron at 1.5 keV | Barns per electron at 6 keV | Radius set for the sphere (Å) | Share inside it |
| --- | --- | --- | --- | --- | --- |
| K 4s | -4.2 | 92.7 | 3.65 | 1.45 | 0.0918 |
| K 3s | -40.2 | 1890 | 75.2 | 1.45 | 0.992 |
| K 4p | -2.7 | 19.1 | 0.226 | 1.45 | 0.0236 |
| K 3p | -23.6 | 799 | 9.34 | 1.45 | 0.975 |
| As 4s | -17.4 | 904 | 52.7 | 1.19 | 0.734 |
| As 4p | -7.9 | 534 | 13.2 | 1.19 | 0.496 |
| Po 6s | -16.3 | 754 | 58.8 | 1.4 | 0.744 |
| Po 6p | -8.2 | 527 | 38.9 | 1.4 | 0.525 |
| Po 5d | -44.8 | 4730 | 197 | 1.4 | 0.996 |
| K 3d | -1.8 | 2.96 | 0.00784 | 1.45 | 0.185 |

### KAsPo3, polymorph S111

In r²SCAN, on a 7×6×4 mesh, the Fermi level is at 2.1614 eV. The settings and the last cycles are below, and then, as a sample of VASP's projections, those of the highest filled band at the first k-point. The atoms are 2 K, 2 As, 6 Po, in that order.

```
ENCUT = 500
ISMEAR = 0
SIGMA = 0.1
METAGGA = R2SCAN
LORBIT = 1
RWIGS = 1.45 1.19 1.4

       N       E                     dE             d eps       ncg     rms          rms(c)
DAV:   5    -0.405640935891E+03   -0.17504E-03   -0.88286E-04 22936   0.237E-01    0.686E-02
DAV:   6    -0.405640945195E+03   -0.93043E-05   -0.92299E-05 18568   0.138E-01
   1 F= -.40564095E+03 E0= -.40563232E+03  d E =-.172558E-01

band    78 # energy    1.81133637 # occ.  1.99999926
ion      s     py     pz     px    dxy    dyz    dz2    dxz  x2-y2  fy3x2   fxyz   fyz2    fz3   fxz2   fzx2    fx3    tot
    1  0.000  0.000  0.002  0.000  0.000  0.000  0.000  0.000  0.002  0.000  0.000  0.000  0.000  0.000  0.000  0.000  0.005
    2  0.000  0.000  0.002  0.000  0.000  0.000  0.000  0.000  0.002  0.000  0.000  0.000  0.000  0.000  0.000  0.000  0.005
    3  0.000  0.001  0.000  0.028  0.001  0.001  0.001  0.000  0.000  0.000  0.000  0.000  0.000  0.000  0.000  0.000  0.032
    4  0.000  0.001  0.000  0.028  0.001  0.001  0.001  0.000  0.000  0.000  0.000  0.000  0.000  0.000  0.000  0.000  0.032
    5  0.001  0.066  0.000  0.007  0.001  0.002  0.000  0.000  0.001  0.000  0.000  0.000  0.000  0.000  0.000  0.000  0.078
    6  0.002  0.089  0.002  0.002  0.000  0.000  0.000  0.000  0.000  0.000  0.000  0.000  0.000  0.000  0.000  0.000  0.096
    7  0.000  0.017  0.009  0.005  0.000  0.001  0.000  0.001  0.000  0.000  0.000  0.000  0.000  0.000  0.000  0.000  0.033
    8  0.001  0.066  0.000  0.007  0.001  0.002  0.000  0.000  0.001  0.000  0.000  0.000  0.000  0.000  0.000  0.000  0.078
    9  0.002  0.089  0.002  0.002  0.000  0.000  0.000  0.000  0.000  0.000  0.000  0.000  0.000  0.000  0.000  0.000  0.096
   10  0.000  0.017  0.009  0.005  0.000  0.001  0.000  0.001  0.000  0.000  0.000  0.000  0.000  0.000  0.000  0.000  0.033
tot    0.008  0.346  0.027  0.084  0.003  0.007  0.001  0.002  0.006  0.000  0.000  0.001  0.000  0.000  0.000  0.000  0.486
```

In LAK, on a 7×6×4 mesh, the Fermi level is at 2.5266 eV. The settings and the last cycles are below, and then, as a sample of VASP's projections, those of the highest filled band at the first k-point. The atoms are 2 K, 2 As, 6 Po, in that order.

```
ENCUT = 500
ISMEAR = 0
SIGMA = 0.1
METAGGA = LAK
LORBIT = 1
RWIGS = 1.45 1.19 1.4

       N       E                     dE             d eps       ncg     rms          rms(c)
DAV:   7     0.349854907669E+03   -0.36067E-04   -0.17141E-04 18042   0.119E-01    0.907E-03
DAV:   8     0.349854898760E+03   -0.89091E-05   -0.20190E-05 11032   0.481E-02
   1 F= 0.34985490E+03 E0= 0.34986367E+03  d E =-.175385E-01

band    78 # energy    2.15957598 # occ.  1.99999979
ion      s     py     pz     px    dxy    dyz    dz2    dxz  x2-y2  fy3x2   fxyz   fyz2    fz3   fxz2   fzx2    fx3    tot
    1  0.000  0.000  0.002  0.000  0.000  0.000  0.000  0.000  0.002  0.000  0.000  0.000  0.000  0.000  0.000  0.000  0.005
    2  0.000  0.000  0.002  0.000  0.000  0.000  0.000  0.000  0.002  0.000  0.000  0.000  0.000  0.000  0.000  0.000  0.005
    3  0.000  0.000  0.000  0.025  0.001  0.001  0.001  0.000  0.000  0.000  0.000  0.000  0.000  0.000  0.000  0.000  0.029
    4  0.000  0.000  0.000  0.025  0.001  0.001  0.001  0.000  0.000  0.000  0.000  0.000  0.000  0.000  0.000  0.000  0.029
    5  0.001  0.064  0.000  0.008  0.001  0.002  0.000  0.000  0.001  0.000  0.000  0.000  0.000  0.000  0.000  0.000  0.078
    6  0.003  0.087  0.002  0.001  0.000  0.001  0.000  0.000  0.000  0.000  0.000  0.000  0.000  0.000  0.000  0.000  0.094
    7  0.000  0.018  0.009  0.005  0.000  0.001  0.000  0.001  0.000  0.000  0.000  0.000  0.000  0.000  0.000  0.000  0.033
    8  0.001  0.064  0.000  0.008  0.001  0.002  0.000  0.000  0.001  0.000  0.000  0.000  0.000  0.000  0.000  0.000  0.078
    9  0.003  0.087  0.002  0.001  0.000  0.001  0.000  0.000  0.000  0.000  0.000  0.000  0.000  0.000  0.000  0.000  0.094
   10  0.000  0.018  0.009  0.005  0.000  0.001  0.000  0.001  0.000  0.000  0.000  0.000  0.000  0.000  0.000  0.000  0.033
tot    0.008  0.340  0.027  0.079  0.003  0.008  0.001  0.002  0.006  0.000  0.000  0.001  0.000  0.000  0.000  0.000  0.477
```

The filled states of r²SCAN, per eV and atom, summed from VASP's projections with a Gaussian of standard deviation 0.15 eV, and the two spectra in barns per eV and atom, are below. Rows with next to no filled states are left out.

| Binding energy (eV) | K s | K p | As s | As p | Po s | Po p | Po d | At 1.5 keV | At 6 keV |
| --- | --- | --- | --- | --- | --- | --- | --- | --- | --- |
| -0.4 | 0.000 | 0.000 | 0.000 | 0.000 | 0.000 | 0.001 | 0.000 | 13.2 | 0.866 |
| -0.2 | 0.000 | 0.000 | 0.000 | 0.002 | 0.001 | 0.017 | 0.000 | 46.3 | 3.03 |
| 0.0 | 0.000 | 0.000 | 0.000 | 0.011 | 0.004 | 0.080 | 0.002 | 103 | 6.7 |
| 0.2 | 0.000 | 0.001 | 0.001 | 0.019 | 0.007 | 0.134 | 0.003 | 159 | 10.4 |
| 0.4 | 0.000 | 0.001 | 0.001 | 0.021 | 0.006 | 0.143 | 0.003 | 208 | 13.5 |
| 0.6 | 0.000 | 0.001 | 0.001 | 0.028 | 0.007 | 0.190 | 0.004 | 268 | 17.5 |
| 0.8 | 0.001 | 0.002 | 0.002 | 0.039 | 0.009 | 0.277 | 0.006 | 339 | 22.1 |
| 1.0 | 0.001 | 0.002 | 0.003 | 0.044 | 0.009 | 0.321 | 0.006 | 386 | 25.1 |
| 1.2 | 0.001 | 0.002 | 0.003 | 0.047 | 0.009 | 0.303 | 0.006 | 397 | 25.8 |
| 1.4 | 0.001 | 0.003 | 0.004 | 0.048 | 0.009 | 0.293 | 0.006 | 390 | 25.2 |
| 1.6 | 0.001 | 0.003 | 0.004 | 0.047 | 0.009 | 0.288 | 0.006 | 373 | 24 |
| 1.8 | 0.001 | 0.002 | 0.005 | 0.043 | 0.007 | 0.258 | 0.005 | 346 | 22.2 |
| 2.0 | 0.001 | 0.002 | 0.005 | 0.040 | 0.008 | 0.226 | 0.004 | 319 | 20.4 |
| 2.2 | 0.001 | 0.002 | 0.006 | 0.042 | 0.009 | 0.216 | 0.004 | 307 | 19.4 |
| 2.4 | 0.001 | 0.002 | 0.006 | 0.053 | 0.010 | 0.210 | 0.004 | 306 | 19 |
| 2.6 | 0.001 | 0.002 | 0.007 | 0.062 | 0.010 | 0.205 | 0.004 | 305 | 18.7 |
| 2.8 | 0.001 | 0.002 | 0.006 | 0.062 | 0.010 | 0.202 | 0.003 | 297 | 18 |
| 3.0 | 0.001 | 0.002 | 0.005 | 0.055 | 0.008 | 0.182 | 0.003 | 282 | 17.2 |
| 3.2 | 0.001 | 0.002 | 0.005 | 0.055 | 0.007 | 0.181 | 0.003 | 276 | 16.7 |
| 3.4 | 0.001 | 0.001 | 0.004 | 0.058 | 0.006 | 0.187 | 0.003 | 284 | 17.1 |
| 3.6 | 0.001 | 0.001 | 0.004 | 0.067 | 0.007 | 0.197 | 0.003 | 303 | 18.1 |
| 3.8 | 0.001 | 0.001 | 0.004 | 0.084 | 0.009 | 0.219 | 0.003 | 318 | 18.7 |
| 4.0 | 0.001 | 0.001 | 0.004 | 0.086 | 0.008 | 0.194 | 0.003 | 317 | 18.4 |
| 4.2 | 0.001 | 0.001 | 0.003 | 0.087 | 0.007 | 0.188 | 0.003 | 302 | 17.4 |
| 4.4 | 0.001 | 0.001 | 0.003 | 0.080 | 0.006 | 0.181 | 0.002 | 275 | 15.9 |
| 4.6 | 0.001 | 0.001 | 0.002 | 0.056 | 0.004 | 0.147 | 0.002 | 237 | 14 |
| 4.8 | 0.000 | 0.001 | 0.002 | 0.045 | 0.003 | 0.143 | 0.001 | 199 | 12 |
| 5.0 | 0.000 | 0.001 | 0.002 | 0.037 | 0.002 | 0.127 | 0.001 | 148 | 9.04 |
| 5.2 | 0.000 | 0.000 | 0.001 | 0.012 | 0.001 | 0.044 | 0.000 | 81.3 | 4.99 |
| 5.4 | 0.000 | 0.000 | 0.000 | 0.001 | 0.000 | 0.004 | 0.000 | 28.7 | 1.77 |
| 9.0 | 0.000 | 0.000 | 0.003 | 0.000 | 0.001 | 0.000 | 0.000 | 46.6 | 2.82 |
| 9.2 | 0.000 | 0.000 | 0.059 | 0.001 | 0.013 | 0.004 | 0.000 | 139 | 8.38 |
| 9.4 | 0.000 | 0.001 | 0.222 | 0.005 | 0.044 | 0.015 | 0.002 | 230 | 13.9 |
| 9.6 | 0.000 | 0.001 | 0.186 | 0.004 | 0.033 | 0.013 | 0.001 | 214 | 12.9 |
| 9.8 | 0.000 | 0.000 | 0.035 | 0.001 | 0.005 | 0.002 | 0.000 | 112 | 6.71 |
| 10.0 | 0.000 | 0.000 | 0.001 | 0.000 | 0.000 | 0.000 | 0.000 | 32.5 | 1.95 |
| 10.8 | 0.000 | 0.000 | 0.002 | 0.000 | 0.004 | 0.000 | 0.000 | 31.3 | 2.16 |
| 11.0 | 0.000 | 0.000 | 0.020 | 0.001 | 0.039 | 0.001 | 0.000 | 88.8 | 6.09 |
| 11.2 | 0.000 | 0.000 | 0.061 | 0.004 | 0.103 | 0.002 | 0.000 | 163 | 11.1 |
| 11.4 | 0.000 | 0.000 | 0.094 | 0.006 | 0.125 | 0.004 | 0.000 | 201 | 13.6 |
| 11.6 | 0.000 | 0.000 | 0.082 | 0.005 | 0.087 | 0.004 | 0.000 | 174 | 11.7 |
| 11.8 | 0.000 | 0.000 | 0.028 | 0.001 | 0.032 | 0.001 | 0.000 | 127 | 8.82 |
| 12.0 | 0.000 | 0.000 | 0.004 | 0.001 | 0.071 | 0.001 | 0.000 | 140 | 10.3 |
| 12.2 | 0.000 | 0.001 | 0.011 | 0.001 | 0.225 | 0.003 | 0.000 | 206 | 15.6 |
| 12.4 | 0.000 | 0.002 | 0.019 | 0.002 | 0.260 | 0.003 | 0.001 | 251 | 18.9 |
| 12.6 | 0.000 | 0.002 | 0.014 | 0.001 | 0.175 | 0.002 | 0.000 | 275 | 20.8 |
| 12.8 | 0.000 | 0.002 | 0.011 | 0.002 | 0.289 | 0.002 | 0.001 | 350 | 26.5 |
| 13.0 | 0.000 | 0.005 | 0.020 | 0.004 | 0.482 | 0.003 | 0.001 | 445 | 33.6 |
| 13.2 | 0.000 | 0.006 | 0.027 | 0.004 | 0.461 | 0.004 | 0.001 | 464 | 34.9 |
| 13.4 | 0.000 | 0.007 | 0.029 | 0.003 | 0.330 | 0.003 | 0.001 | 412 | 30.7 |
| 13.6 | 0.000 | 0.010 | 0.036 | 0.002 | 0.286 | 0.004 | 0.001 | 354 | 25.9 |
| 13.8 | 0.000 | 0.015 | 0.033 | 0.002 | 0.228 | 0.003 | 0.001 | 318 | 22.6 |
| 14.0 | 0.000 | 0.030 | 0.029 | 0.002 | 0.231 | 0.003 | 0.001 | 316 | 20.8 |
| 14.2 | 0.000 | 0.057 | 0.020 | 0.001 | 0.209 | 0.002 | 0.000 | 410 | 20.4 |
| 14.4 | 0.000 | 0.264 | 0.022 | 0.002 | 0.195 | 0.002 | 0.000 | 751 | 22.6 |
| 14.6 | 0.000 | 1.546 | 0.021 | 0.001 | 0.142 | 0.001 | 0.000 | 1300 | 26.8 |
| 14.8 | 0.000 | 2.626 | 0.019 | 0.001 | 0.134 | 0.001 | 0.000 | 1490 | 26.7 |
| 15.0 | 0.000 | 0.918 | 0.014 | 0.001 | 0.096 | 0.001 | 0.000 | 1000 | 18.1 |
| 15.2 | 0.000 | 0.076 | 0.003 | 0.000 | 0.019 | 0.000 | 0.000 | 387 | 7.52 |
| 15.4 | 0.000 | 0.002 | 0.000 | 0.000 | 0.001 | 0.000 | 0.000 | 85.6 | 1.86 |
| 28.4 | 0.000 | 0.000 | 0.000 | 0.000 | 0.000 | 0.000 | 0.001 | 508 | 21.2 |
| 28.6 | 0.000 | 0.000 | 0.000 | 0.000 | 0.000 | 0.000 | 0.081 | 2640 | 110 |
| 28.8 | 0.000 | 0.000 | 0.000 | 0.000 | 0.000 | 0.000 | 1.109 | 8310 | 346 |
| 29.0 | 0.000 | 0.000 | 0.000 | 0.000 | 0.000 | 0.000 | 3.755 | 17100 | 711 |
| 29.2 | 0.000 | 0.000 | 0.000 | 0.000 | 0.000 | 0.000 | 6.076 | 24800 | 1030 |
| 29.4 | 0.000 | 0.000 | 0.000 | 0.000 | 0.000 | 0.000 | 6.276 | 27800 | 1160 |
| 29.6 | 0.000 | 0.000 | 0.000 | 0.000 | 0.000 | 0.000 | 6.094 | 25600 | 1070 |
| 29.8 | 0.000 | 0.000 | 0.000 | 0.000 | 0.000 | 0.000 | 4.307 | 18700 | 779 |
| 30.0 | 0.000 | 0.000 | 0.000 | 0.000 | 0.000 | 0.000 | 1.582 | 9930 | 413 |
| 30.2 | 0.000 | 0.000 | 0.000 | 0.000 | 0.000 | 0.000 | 0.175 | 3510 | 146 |
| 30.4 | 0.000 | 0.000 | 0.000 | 0.000 | 0.000 | 0.000 | 0.004 | 768 | 32 |
| 31.6 | 0.022 | 0.000 | 0.000 | 0.000 | 0.000 | 0.000 | 0.000 | 298 | 11.8 |
| 31.8 | 0.357 | 0.000 | 0.000 | 0.000 | 0.000 | 0.000 | 0.000 | 788 | 31.3 |
| 32.0 | 1.000 | 0.000 | 0.000 | 0.000 | 0.000 | 0.000 | 0.000 | 1130 | 44.8 |
| 32.2 | 0.473 | 0.000 | 0.000 | 0.000 | 0.000 | 0.000 | 0.000 | 869 | 34.6 |
| 32.4 | 0.038 | 0.000 | 0.000 | 0.000 | 0.000 | 0.000 | 0.000 | 362 | 14.4 |
| 32.6 | 0.001 | 0.000 | 0.000 | 0.000 | 0.000 | 0.000 | 0.000 | 81.5 | 3.24 |

The peaks at 1.5 keV are below. A peak's place in LAK is the energy that has the same share of the electrons above it.

| Phase | Binding energy (eV) | In LAK (eV) | Height (b/eV per atom) | Made of |
| --- | --- | --- | --- | --- |
| S111 | 1.2 ± <0.1 | 1.2 | 397 | Po p 76%, As p 12% |
| S111 | 3.9 ± 0.1 | 4.0 | 320 | Po p 63%, As p 28% |
| S111 | 9.5 ± 0.1 | 9.6 | 239 | As s 79%, Po s 12% |
| S111 | 11.4 ± 0.2 | 11.6 | 201 | Po s 50%, As s 45% |
| S111 | 13.1 ± 0.2 | 13.3 | 467 | Po s 91% |
| S111 | 14.8 ± 0.4 | 15.2 | 1490 | K p 90% |
| S111 | 29.4 ± 0.4 | 29.8 | 27800 | Po d 100% |
| S111 | 32.0 ± 0.7 | 32.7 | 1130 | K s 100% |

### K2Po5, a competing phase

In r²SCAN, on a 5×5×4 mesh, the Fermi level is at 1.9329 eV. The settings and the last cycles are below, and then, as a sample of VASP's projections, those of the highest filled band at the first k-point. The atoms are 4 K, 10 Po, in that order.

```
ENCUT = 500
ISMEAR = 0
SIGMA = 0.1
METAGGA = R2SCAN
LORBIT = 1
RWIGS = 1.45 1.4

       N       E                     dE             d eps       ncg     rms          rms(c)
DAV:   5    -0.634949908905E+03   -0.13064E-03   -0.70073E-04 12588   0.301E-01    0.815E-02
DAV:   6    -0.634949917798E+03   -0.88931E-05   -0.89869E-05  8820   0.132E-01
   1 F= -.63494992E+03 E0= -.63494265E+03  d E =-.145301E-01

band   106 # energy    1.13308535 # occ.  2.00000000
ion      s     py     pz     px    dxy    dyz    dz2    dxz  x2-y2  fy3x2   fxyz   fyz2    fz3   fxz2   fzx2    fx3    tot
    1  0.000  0.001  0.000  0.000  0.002  0.000  0.000  0.000  0.000  0.000  0.000  0.000  0.000  0.000  0.000  0.000  0.004
    2  0.000  0.001  0.000  0.000  0.002  0.000  0.000  0.000  0.000  0.000  0.000  0.000  0.000  0.000  0.000  0.000  0.004
    3  0.000  0.001  0.000  0.000  0.000  0.000  0.000  0.000  0.000  0.000  0.000  0.000  0.000  0.000  0.000  0.000  0.001
    4  0.000  0.001  0.000  0.000  0.000  0.000  0.000  0.000  0.000  0.000  0.000  0.000  0.000  0.000  0.000  0.000  0.001
    5  0.006  0.009  0.007  0.038  0.000  0.000  0.000  0.000  0.001  0.000  0.000  0.000  0.000  0.000  0.000  0.000  0.061
    6  0.006  0.009  0.007  0.038  0.000  0.000  0.000  0.000  0.001  0.000  0.000  0.000  0.000  0.000  0.000  0.000  0.061
    7  0.006  0.009  0.006  0.038  0.000  0.000  0.000  0.000  0.001  0.000  0.000  0.000  0.000  0.000  0.000  0.000  0.061
    8  0.006  0.009  0.006  0.038  0.000  0.000  0.000  0.000  0.001  0.000  0.000  0.000  0.000  0.000  0.000  0.000  0.061
    9  0.006  0.009  0.007  0.038  0.000  0.000  0.000  0.000  0.001  0.000  0.000  0.000  0.000  0.000  0.000  0.000  0.061
   10  0.006  0.009  0.007  0.038  0.000  0.000  0.000  0.000  0.001  0.000  0.000  0.000  0.000  0.000  0.000  0.000  0.061
   11  0.006  0.009  0.006  0.038  0.000  0.000  0.000  0.000  0.001  0.000  0.000  0.000  0.000  0.000  0.000  0.000  0.061
   12  0.006  0.009  0.006  0.038  0.000  0.000  0.000  0.000  0.001  0.000  0.000  0.000  0.000  0.000  0.000  0.000  0.061
   13  0.000  0.008  0.000  0.000  0.000  0.000  0.000  0.000  0.000  0.000  0.000  0.000  0.000  0.000  0.000  0.000  0.009
   14  0.000  0.008  0.000  0.000  0.000  0.000  0.000  0.000  0.000  0.000  0.000  0.000  0.000  0.000  0.000  0.000  0.009
tot    0.046  0.091  0.053  0.307  0.006  0.000  0.000  0.000  0.007  0.000  0.000  0.001  0.001  0.000  0.001  0.000  0.514
```

In LAK, on a 5×5×4 mesh, the Fermi level is at 2.2701 eV. The settings and the last cycles are below, and then, as a sample of VASP's projections, those of the highest filled band at the first k-point. The atoms are 4 K, 10 Po, in that order.

```
ENCUT = 500
ISMEAR = 0
SIGMA = 0.1
METAGGA = LAK
LORBIT = 1
RWIGS = 1.45 1.4

       N       E                     dE             d eps       ncg     rms          rms(c)
DAV:   7     0.536914265407E+03   -0.31915E-04   -0.52655E-04 10692   0.177E-01    0.195E-02
DAV:   8     0.536914264794E+03   -0.61322E-06   -0.12835E-05  5140   0.598E-02
   1 F= 0.53691426E+03 E0= 0.53692263E+03  d E =-.167229E-01

band   106 # energy    1.43440474 # occ.  2.00000000
ion      s     py     pz     px    dxy    dyz    dz2    dxz  x2-y2  fy3x2   fxyz   fyz2    fz3   fxz2   fzx2    fx3    tot
    1  0.000  0.001  0.000  0.000  0.003  0.000  0.000  0.000  0.000  0.000  0.000  0.000  0.000  0.000  0.000  0.000  0.004
    2  0.000  0.001  0.000  0.000  0.003  0.000  0.000  0.000  0.000  0.000  0.000  0.000  0.000  0.000  0.000  0.000  0.004
    3  0.000  0.001  0.000  0.000  0.000  0.000  0.000  0.000  0.000  0.000  0.000  0.000  0.000  0.000  0.000  0.000  0.001
    4  0.000  0.001  0.000  0.000  0.000  0.000  0.000  0.000  0.000  0.000  0.000  0.000  0.000  0.000  0.000  0.000  0.001
    5  0.006  0.010  0.008  0.036  0.000  0.000  0.000  0.000  0.001  0.000  0.000  0.000  0.000  0.000  0.000  0.000  0.060
    6  0.006  0.010  0.008  0.036  0.000  0.000  0.000  0.000  0.001  0.000  0.000  0.000  0.000  0.000  0.000  0.000  0.060
    7  0.006  0.010  0.007  0.036  0.000  0.000  0.000  0.000  0.001  0.000  0.000  0.000  0.000  0.000  0.000  0.000  0.060
    8  0.006  0.010  0.007  0.036  0.000  0.000  0.000  0.000  0.001  0.000  0.000  0.000  0.000  0.000  0.000  0.000  0.060
    9  0.006  0.010  0.008  0.036  0.000  0.000  0.000  0.000  0.001  0.000  0.000  0.000  0.000  0.000  0.000  0.000  0.060
   10  0.006  0.010  0.008  0.036  0.000  0.000  0.000  0.000  0.001  0.000  0.000  0.000  0.000  0.000  0.000  0.000  0.060
   11  0.006  0.010  0.007  0.036  0.000  0.000  0.000  0.000  0.001  0.000  0.000  0.000  0.000  0.000  0.000  0.000  0.060
   12  0.006  0.010  0.007  0.036  0.000  0.000  0.000  0.000  0.001  0.000  0.000  0.000  0.000  0.000  0.000  0.000  0.060
   13  0.000  0.007  0.000  0.000  0.000  0.000  0.000  0.000  0.000  0.000  0.000  0.000  0.000  0.000  0.000  0.000  0.008
   14  0.000  0.007  0.000  0.000  0.000  0.000  0.000  0.000  0.000  0.000  0.000  0.000  0.000  0.000  0.000  0.000  0.008
tot    0.045  0.099  0.058  0.287  0.006  0.000  0.000  0.000  0.007  0.000  0.000  0.001  0.001  0.000  0.001  0.000  0.507
```

The filled states of r²SCAN, per eV and atom, summed from VASP's projections with a Gaussian of standard deviation 0.15 eV, and the two spectra in barns per eV and atom, are below. Rows with next to no filled states are left out.

| Binding energy (eV) | K s | K p | K d | Po s | Po p | Po d | At 1.5 keV | At 6 keV |
| --- | --- | --- | --- | --- | --- | --- | --- | --- |
| -0.4 | 0.000 | 0.000 | 0.000 | 0.000 | 0.001 | 0.000 | 7.18 | 0.504 |
| -0.2 | 0.000 | 0.000 | 0.000 | 0.001 | 0.010 | 0.000 | 26.7 | 1.89 |
| 0.0 | 0.000 | 0.000 | 0.000 | 0.002 | 0.044 | 0.001 | 72.2 | 5.11 |
| 0.2 | 0.000 | 0.000 | 0.001 | 0.004 | 0.116 | 0.002 | 149 | 10.6 |
| 0.4 | 0.001 | 0.001 | 0.003 | 0.010 | 0.226 | 0.004 | 242 | 17.2 |
| 0.6 | 0.001 | 0.001 | 0.004 | 0.012 | 0.289 | 0.006 | 327 | 23.2 |
| 0.8 | 0.001 | 0.002 | 0.005 | 0.012 | 0.355 | 0.007 | 396 | 28.1 |
| 1.0 | 0.001 | 0.003 | 0.006 | 0.013 | 0.411 | 0.008 | 443 | 31.5 |
| 1.2 | 0.001 | 0.003 | 0.006 | 0.012 | 0.420 | 0.007 | 462 | 32.8 |
| 1.4 | 0.001 | 0.004 | 0.005 | 0.011 | 0.409 | 0.007 | 464 | 32.9 |
| 1.6 | 0.001 | 0.005 | 0.004 | 0.010 | 0.418 | 0.007 | 454 | 32.2 |
| 1.8 | 0.001 | 0.006 | 0.003 | 0.010 | 0.395 | 0.007 | 420 | 29.8 |
| 2.0 | 0.002 | 0.005 | 0.002 | 0.010 | 0.310 | 0.005 | 365 | 25.8 |
| 2.2 | 0.002 | 0.004 | 0.002 | 0.009 | 0.259 | 0.004 | 319 | 22.6 |
| 2.4 | 0.003 | 0.004 | 0.001 | 0.011 | 0.263 | 0.004 | 290 | 20.5 |
| 2.6 | 0.003 | 0.003 | 0.001 | 0.011 | 0.239 | 0.004 | 252 | 17.8 |
| 2.8 | 0.002 | 0.002 | 0.001 | 0.008 | 0.154 | 0.002 | 200 | 14.2 |
| 3.0 | 0.002 | 0.001 | 0.000 | 0.008 | 0.122 | 0.002 | 169 | 12.1 |
| 3.2 | 0.001 | 0.001 | 0.000 | 0.009 | 0.146 | 0.002 | 177 | 12.7 |
| 3.4 | 0.001 | 0.001 | 0.001 | 0.009 | 0.178 | 0.002 | 215 | 15.5 |
| 3.6 | 0.001 | 0.001 | 0.001 | 0.010 | 0.249 | 0.003 | 270 | 19.5 |
| 3.8 | 0.001 | 0.001 | 0.001 | 0.010 | 0.310 | 0.003 | 324 | 23.4 |
| 4.0 | 0.001 | 0.002 | 0.001 | 0.008 | 0.344 | 0.003 | 357 | 25.8 |
| 4.2 | 0.001 | 0.002 | 0.001 | 0.005 | 0.370 | 0.003 | 350 | 25.3 |
| 4.4 | 0.001 | 0.002 | 0.001 | 0.002 | 0.309 | 0.002 | 279 | 20.2 |
| 4.6 | 0.000 | 0.001 | 0.000 | 0.001 | 0.129 | 0.001 | 162 | 11.7 |
| 4.8 | 0.000 | 0.000 | 0.000 | 0.000 | 0.023 | 0.000 | 63.7 | 4.62 |
| 5.0 | 0.000 | 0.000 | 0.000 | 0.000 | 0.002 | 0.000 | 16.3 | 1.19 |
| 11.0 | 0.000 | 0.000 | 0.000 | 0.001 | 0.000 | 0.000 | 13.4 | 1.04 |
| 11.2 | 0.000 | 0.000 | 0.000 | 0.018 | 0.000 | 0.000 | 55.8 | 4.33 |
| 11.4 | 0.000 | 0.001 | 0.000 | 0.113 | 0.001 | 0.000 | 150 | 11.6 |
| 11.6 | 0.000 | 0.001 | 0.000 | 0.298 | 0.002 | 0.000 | 268 | 20.8 |
| 11.8 | 0.000 | 0.001 | 0.000 | 0.393 | 0.004 | 0.001 | 344 | 26.7 |
| 12.0 | 0.000 | 0.001 | 0.000 | 0.324 | 0.004 | 0.001 | 362 | 28 |
| 12.2 | 0.000 | 0.002 | 0.000 | 0.358 | 0.005 | 0.001 | 368 | 28.5 |
| 12.4 | 0.000 | 0.003 | 0.000 | 0.380 | 0.006 | 0.001 | 366 | 28.3 |
| 12.6 | 0.000 | 0.003 | 0.000 | 0.325 | 0.005 | 0.001 | 337 | 26 |
| 12.8 | 0.000 | 0.003 | 0.000 | 0.271 | 0.004 | 0.001 | 300 | 23.1 |
| 13.0 | 0.000 | 0.003 | 0.000 | 0.243 | 0.004 | 0.000 | 292 | 22.4 |
| 13.2 | 0.000 | 0.007 | 0.000 | 0.294 | 0.004 | 0.001 | 331 | 25.2 |
| 13.4 | 0.000 | 0.016 | 0.000 | 0.380 | 0.005 | 0.001 | 394 | 29.7 |
| 13.6 | 0.000 | 0.026 | 0.000 | 0.462 | 0.004 | 0.001 | 421 | 31.4 |
| 13.8 | 0.000 | 0.024 | 0.000 | 0.329 | 0.003 | 0.001 | 394 | 28.7 |
| 14.0 | 0.000 | 0.039 | 0.000 | 0.294 | 0.002 | 0.001 | 395 | 25.4 |
| 14.2 | 0.000 | 0.085 | 0.000 | 0.298 | 0.002 | 0.001 | 579 | 24.1 |
| 14.4 | 0.000 | 0.628 | 0.000 | 0.168 | 0.001 | 0.000 | 1140 | 25.7 |
| 14.6 | 0.000 | 2.920 | 0.000 | 0.083 | 0.000 | 0.000 | 1860 | 29.4 |
| 14.8 | 0.000 | 3.269 | 0.000 | 0.076 | 0.000 | 0.000 | 1890 | 26.8 |
| 15.0 | 0.000 | 0.880 | 0.000 | 0.028 | 0.000 | 0.000 | 1120 | 15.5 |
| 15.2 | 0.000 | 0.053 | 0.000 | 0.002 | 0.000 | 0.000 | 375 | 5.24 |
| 15.4 | 0.000 | 0.001 | 0.000 | 0.000 | 0.000 | 0.000 | 71 | 1.01 |
| 28.4 | 0.000 | 0.000 | 0.000 | 0.000 | 0.000 | 0.001 | 1130 | 47.1 |
| 28.6 | 0.000 | 0.000 | 0.000 | 0.000 | 0.000 | 0.137 | 6160 | 257 |
| 28.8 | 0.000 | 0.000 | 0.000 | 0.000 | 0.000 | 2.525 | 19100 | 798 |
| 29.0 | 0.000 | 0.000 | 0.000 | 0.000 | 0.000 | 9.745 | 34900 | 1450 |
| 29.2 | 0.000 | 0.000 | 0.000 | 0.000 | 0.000 | 10.802 | 39100 | 1630 |
| 29.4 | 0.000 | 0.000 | 0.000 | 0.000 | 0.000 | 5.575 | 29600 | 1240 |
| 29.6 | 0.000 | 0.000 | 0.000 | 0.000 | 0.000 | 3.126 | 18100 | 755 |
| 29.8 | 0.000 | 0.000 | 0.000 | 0.000 | 0.000 | 2.146 | 10500 | 436 |
| 30.0 | 0.000 | 0.000 | 0.000 | 0.000 | 0.000 | 0.920 | 5300 | 221 |
| 30.2 | 0.000 | 0.000 | 0.000 | 0.000 | 0.000 | 0.093 | 1910 | 79.7 |
| 30.4 | 0.000 | 0.000 | 0.000 | 0.000 | 0.000 | 0.002 | 426 | 17.7 |
| 31.4 | 0.002 | 0.000 | 0.000 | 0.000 | 0.000 | 0.000 | 138 | 5.49 |
| 31.6 | 0.085 | 0.000 | 0.000 | 0.000 | 0.000 | 0.000 | 561 | 22.3 |
| 31.8 | 0.744 | 0.000 | 0.000 | 0.000 | 0.000 | 0.000 | 1260 | 50.1 |
| 32.0 | 1.332 | 0.000 | 0.000 | 0.000 | 0.000 | 0.000 | 1570 | 62.4 |
| 32.2 | 0.500 | 0.000 | 0.000 | 0.000 | 0.000 | 0.000 | 1080 | 43.1 |
| 32.4 | 0.038 | 0.000 | 0.000 | 0.000 | 0.000 | 0.000 | 416 | 16.5 |
| 32.6 | 0.001 | 0.000 | 0.000 | 0.000 | 0.000 | 0.000 | 88 | 3.5 |

The peaks at 1.5 keV are below. A peak's place in LAK is the energy that has the same share of the electrons above it.

| Phase | Binding energy (eV) | In LAK (eV) | Height (b/eV per atom) | Made of |
| --- | --- | --- | --- | --- |
| K2Po5 | 1.3 ± <0.1 | 1.3 | 464 | Po p 89% |
| K2Po5 | 4.1 ± 0.1 | 4.2 | 360 | Po p 94% |
| K2Po5 | 12.3 ± 0.2 | 12.5 | 370 | Po s 97% |
| K2Po5 | 13.6 ± 0.2 | 13.8 | 421 | Po s 93% |
| K2Po5 | 14.7 ± 0.4 | 15.1 | 2000 | K p 96% |
| K2Po5 | 29.2 ± 0.5 | 29.7 | 39100 | Po d 100% |
| K2Po5 | 32.0 ± 0.7 | 32.7 | 1570 | K s 100% |

### As, a competing phase

In r²SCAN, on a 12×13×11 mesh, the Fermi level is at 3.7104 eV. The settings and the last cycles are below, and then, as a sample of VASP's projections, those of the highest filled band at the first k-point. The atoms are 2 As, in that order.

```
ENCUT = 500
ISMEAR = 0
SIGMA = 0.1
METAGGA = R2SCAN
LORBIT = 1
RWIGS = 1.19

       N       E                     dE             d eps       ncg     rms          rms(c)
DAV:   5    -0.294455534570E+02    0.20436E-04   -0.70649E-05 53588   0.185E-01    0.475E-03
DAV:   6    -0.294455527646E+02    0.69234E-06   -0.33570E-06 31160   0.291E-02
   1 F= -.29445553E+02 E0= -.29445193E+02  d E =-.719912E-03

band    15 # energy    1.42718108 # occ.  2.00000000
ion      s     py     pz     px    dxy    dyz    dz2    dxz  x2-y2    tot
    1  0.000  0.274  0.000  0.000  0.005  0.003  0.000  0.000  0.000  0.282
    2  0.000  0.274  0.000  0.000  0.005  0.003  0.000  0.000  0.000  0.282
tot    0.000  0.547  0.000  0.000  0.010  0.006  0.000  0.000  0.000  0.564
```

In LAK, on a 12×13×11 mesh, the Fermi level is at 4.2063 eV. The settings and the last cycles are below, and then, as a sample of VASP's projections, those of the highest filled band at the first k-point. The atoms are 2 As, in that order.

```
ENCUT = 500
ISMEAR = 0
SIGMA = 0.1
METAGGA = LAK
LORBIT = 1
RWIGS = 1.19

       N       E                     dE             d eps       ncg     rms          rms(c)
DAV:   6     0.263384927293E+02   -0.78819E-05   -0.18715E-05 49168   0.735E-02    0.363E-03
DAV:   7     0.263384939548E+02    0.12255E-05   -0.48874E-06 38440   0.257E-02
   1 F= 0.26338494E+02 E0= 0.26338763E+02  d E =-.538935E-03

band    15 # energy    1.69473682 # occ.  2.00000000
ion      s     py     pz     px    dxy    dyz    dz2    dxz  x2-y2    tot
    1  0.000  0.270  0.000  0.000  0.005  0.004  0.000  0.000  0.000  0.279
    2  0.000  0.270  0.000  0.000  0.005  0.004  0.000  0.000  0.000  0.279
tot    0.000  0.540  0.000  0.000  0.011  0.007  0.000  0.000  0.000  0.558
```

The filled states of r²SCAN, per eV and atom, summed from VASP's projections with a Gaussian of standard deviation 0.15 eV, and the two spectra in barns per eV and atom, are below. Rows with next to no filled states are left out.

| Binding energy (eV) | As s | As p | As d | At 1.5 keV | At 6 keV |
| --- | --- | --- | --- | --- | --- |
| -0.2 | 0.001 | 0.003 | 0.000 | 13.8 | 0.474 |
| 0.0 | 0.007 | 0.020 | 0.001 | 34.7 | 1.17 |
| 0.2 | 0.014 | 0.047 | 0.003 | 60.3 | 1.99 |
| 0.4 | 0.015 | 0.060 | 0.003 | 81.7 | 2.65 |
| 0.6 | 0.018 | 0.072 | 0.003 | 98.5 | 3.16 |
| 0.8 | 0.019 | 0.082 | 0.004 | 115 | 3.66 |
| 1.0 | 0.021 | 0.098 | 0.004 | 136 | 4.29 |
| 1.2 | 0.026 | 0.125 | 0.005 | 160 | 4.99 |
| 1.4 | 0.027 | 0.140 | 0.006 | 179 | 5.52 |
| 1.6 | 0.027 | 0.145 | 0.005 | 194 | 5.92 |
| 1.8 | 0.027 | 0.162 | 0.006 | 215 | 6.45 |
| 2.0 | 0.028 | 0.197 | 0.008 | 244 | 7.17 |
| 2.2 | 0.027 | 0.227 | 0.009 | 273 | 7.89 |
| 2.4 | 0.027 | 0.243 | 0.009 | 299 | 8.52 |
| 2.6 | 0.027 | 0.268 | 0.010 | 325 | 9.2 |
| 2.8 | 0.029 | 0.297 | 0.011 | 352 | 9.9 |
| 3.0 | 0.030 | 0.320 | 0.012 | 369 | 10.3 |
| 3.2 | 0.028 | 0.321 | 0.012 | 368 | 10.2 |
| 3.4 | 0.023 | 0.295 | 0.011 | 356 | 9.8 |
| 3.6 | 0.021 | 0.295 | 0.010 | 347 | 9.49 |
| 3.8 | 0.021 | 0.297 | 0.010 | 343 | 9.36 |
| 4.0 | 0.021 | 0.291 | 0.010 | 338 | 9.21 |
| 4.2 | 0.020 | 0.290 | 0.009 | 326 | 8.85 |
| 4.4 | 0.016 | 0.266 | 0.008 | 303 | 8.18 |
| 4.6 | 0.014 | 0.235 | 0.007 | 273 | 7.36 |
| 4.8 | 0.014 | 0.207 | 0.006 | 244 | 6.61 |
| 5.0 | 0.013 | 0.189 | 0.006 | 221 | 5.99 |
| 5.2 | 0.011 | 0.174 | 0.005 | 202 | 5.46 |
| 5.4 | 0.010 | 0.156 | 0.004 | 186 | 5.04 |
| 5.6 | 0.010 | 0.150 | 0.004 | 176 | 4.77 |
| 5.8 | 0.009 | 0.144 | 0.003 | 174 | 4.7 |
| 6.0 | 0.010 | 0.154 | 0.003 | 177 | 4.83 |
| 6.2 | 0.013 | 0.163 | 0.003 | 171 | 4.78 |
| 6.4 | 0.017 | 0.127 | 0.002 | 138 | 4.05 |
| 6.6 | 0.017 | 0.048 | 0.001 | 85.5 | 2.76 |
| 6.8 | 0.012 | 0.006 | 0.000 | 44.4 | 1.75 |
| 7.0 | 0.017 | 0.002 | 0.000 | 31 | 1.56 |
| 7.2 | 0.029 | 0.003 | 0.000 | 33.1 | 1.82 |
| 7.4 | 0.026 | 0.003 | 0.000 | 36 | 1.99 |
| 7.6 | 0.024 | 0.003 | 0.000 | 40.7 | 2.25 |
| 7.8 | 0.039 | 0.005 | 0.000 | 51.4 | 2.83 |
| 8.0 | 0.050 | 0.006 | 0.000 | 61.7 | 3.4 |
| 8.2 | 0.050 | 0.006 | 0.000 | 66.7 | 3.67 |
| 8.4 | 0.045 | 0.006 | 0.000 | 73.6 | 4.05 |
| 8.6 | 0.065 | 0.008 | 0.001 | 89.8 | 4.94 |
| 8.8 | 0.086 | 0.011 | 0.001 | 107 | 5.89 |
| 9.0 | 0.085 | 0.010 | 0.001 | 118 | 6.48 |
| 9.2 | 0.086 | 0.010 | 0.001 | 132 | 7.25 |
| 9.4 | 0.115 | 0.014 | 0.001 | 158 | 8.72 |
| 9.6 | 0.145 | 0.017 | 0.002 | 191 | 10.5 |
| 9.8 | 0.157 | 0.018 | 0.002 | 227 | 12.5 |
| 10.0 | 0.196 | 0.022 | 0.003 | 274 | 15.1 |
| 10.2 | 0.260 | 0.029 | 0.004 | 317 | 17.5 |
| 10.4 | 0.256 | 0.029 | 0.004 | 322 | 17.8 |
| 10.6 | 0.210 | 0.024 | 0.003 | 295 | 16.3 |
| 10.8 | 0.190 | 0.022 | 0.003 | 265 | 14.6 |
| 11.0 | 0.180 | 0.021 | 0.003 | 244 | 13.5 |
| 11.2 | 0.168 | 0.020 | 0.002 | 222 | 12.3 |
| 11.4 | 0.149 | 0.018 | 0.002 | 187 | 10.3 |
| 11.6 | 0.102 | 0.012 | 0.001 | 135 | 7.45 |
| 11.8 | 0.044 | 0.005 | 0.001 | 84.4 | 4.67 |
| 12.0 | 0.029 | 0.003 | 0.000 | 65.2 | 3.64 |
| 12.2 | 0.056 | 0.005 | 0.001 | 86.7 | 4.86 |
| 12.4 | 0.096 | 0.008 | 0.001 | 140 | 7.83 |
| 12.6 | 0.154 | 0.012 | 0.002 | 214 | 12 |
| 12.8 | 0.246 | 0.018 | 0.003 | 287 | 16.1 |
| 13.0 | 0.269 | 0.020 | 0.003 | 318 | 17.9 |
| 13.2 | 0.231 | 0.017 | 0.002 | 304 | 17.1 |
| 13.4 | 0.204 | 0.015 | 0.002 | 274 | 15.4 |
| 13.6 | 0.190 | 0.014 | 0.001 | 250 | 14.1 |
| 13.8 | 0.173 | 0.012 | 0.001 | 234 | 13.2 |
| 14.0 | 0.172 | 0.012 | 0.001 | 224 | 12.7 |
| 14.2 | 0.170 | 0.011 | 0.001 | 215 | 12.2 |
| 14.4 | 0.156 | 0.009 | 0.001 | 201 | 11.4 |
| 14.6 | 0.145 | 0.008 | 0.000 | 181 | 10.3 |
| 14.8 | 0.121 | 0.006 | 0.000 | 156 | 8.88 |
| 15.0 | 0.100 | 0.004 | 0.000 | 130 | 7.43 |
| 15.2 | 0.085 | 0.003 | 0.000 | 106 | 6.08 |
| 15.4 | 0.066 | 0.002 | 0.000 | 81.3 | 4.67 |
| 15.6 | 0.044 | 0.001 | 0.000 | 54.3 | 3.12 |
| 15.8 | 0.018 | 0.000 | 0.000 | 28.4 | 1.63 |
| 16.0 | 0.003 | 0.000 | 0.000 | 10.4 | 0.602 |

The peaks at 1.5 keV are below. A peak's place in LAK is the energy that has the same share of the electrons above it.

| Phase | Binding energy (eV) | In LAK (eV) | Height (b/eV per atom) | Made of |
| --- | --- | --- | --- | --- |
| As | 3.1 ± 0.2 | 3.3 | 371 | As p 91% |
| As | 10.3 ± 0.1 | 10.4 | 325 | As s 91% |
| As | 13.0 ± 0.2 | 13.2 | 318 | As s 94% |

### Po, a competing phase

In r²SCAN, on a 10×10×6 mesh, the Fermi level is at 2.6938 eV. The settings and the last cycles are below, and then, as a sample of VASP's projections, those of the highest filled band at the first k-point. The atoms are 3 Po, in that order.

```
ENCUT = 500
ISMEAR = 0
SIGMA = 0.1
METAGGA = R2SCAN
LORBIT = 1
RWIGS = 1.4

       N       E                     dE             d eps       ncg     rms          rms(c)
DAV:   5    -0.178107118279E+03   -0.28268E-05   -0.30281E-05 15800   0.110E-01    0.445E-03
DAV:   6    -0.178107120169E+03   -0.18902E-05   -0.11418E-06  7400   0.230E-02
   1 F= -.17810712E+03 E0= -.17810710E+03  d E =-.421134E-04

band    27 # energy    1.59915739 # occ.  2.00000000
ion      s     py     pz     px    dxy    dyz    dz2    dxz  x2-y2  fy3x2   fxyz   fyz2    fz3   fxz2   fzx2    fx3    tot
    1  0.000  0.122  0.004  0.040  0.001  0.000  0.000  0.001  0.002  0.000  0.001  0.000  0.000  0.000  0.000  0.000  0.170
    2  0.000  0.122  0.004  0.040  0.001  0.000  0.000  0.001  0.002  0.000  0.001  0.000  0.000  0.000  0.000  0.000  0.170
    3  0.000  0.000  0.004  0.157  0.002  0.001  0.000  0.000  0.000  0.000  0.000  0.000  0.000  0.000  0.001  0.000  0.165
tot    0.000  0.244  0.013  0.237  0.003  0.002  0.000  0.002  0.003  0.000  0.001  0.000  0.000  0.000  0.001  0.000  0.505
```

In LAK, on a 10×10×6 mesh, the Fermi level is at 3.1477 eV. The settings and the last cycles are below, and then, as a sample of VASP's projections, those of the highest filled band at the first k-point. The atoms are 3 Po, in that order.

```
ENCUT = 500
ISMEAR = 0
SIGMA = 0.1
METAGGA = LAK
LORBIT = 1
RWIGS = 1.4

       N       E                     dE             d eps       ncg     rms          rms(c)
DAV:   7     0.163353097066E+03   -0.16503E-04   -0.43791E-05 10326   0.474E-02    0.244E-03
DAV:   8     0.163353096344E+03   -0.72210E-06   -0.25418E-06  7234   0.369E-02
   1 F= 0.16335310E+03 E0= 0.16335320E+03  d E =-.209062E-03

band    27 # energy    2.09077331 # occ.  2.00000000
ion      s     py     pz     px    dxy    dyz    dz2    dxz  x2-y2  fy3x2   fxyz   fyz2    fz3   fxz2   fzx2    fx3    tot
    1  0.000  0.121  0.003  0.039  0.001  0.000  0.000  0.001  0.002  0.000  0.001  0.000  0.000  0.000  0.000  0.000  0.168
    2  0.000  0.121  0.003  0.039  0.001  0.000  0.000  0.001  0.002  0.000  0.001  0.000  0.000  0.000  0.000  0.000  0.168
    3  0.000  0.000  0.003  0.156  0.002  0.001  0.000  0.000  0.000  0.000  0.000  0.000  0.000  0.000  0.001  0.000  0.163
tot    0.000  0.242  0.009  0.234  0.003  0.002  0.000  0.002  0.003  0.000  0.001  0.000  0.000  0.000  0.001  0.000  0.499
```

The filled states of r²SCAN, per eV and atom, summed from VASP's projections with a Gaussian of standard deviation 0.15 eV, and the two spectra in barns per eV and atom, are below. Rows with next to no filled states are left out.

| Binding energy (eV) | Po s | Po p | Po d | At 1.5 keV | At 6 keV |
| --- | --- | --- | --- | --- | --- |
| -0.2 | 0.000 | 0.001 | 0.000 | 11.1 | 0.778 |
| 0.0 | 0.001 | 0.013 | 0.000 | 46.3 | 3.25 |
| 0.2 | 0.005 | 0.080 | 0.002 | 128 | 8.99 |
| 0.4 | 0.011 | 0.207 | 0.006 | 251 | 17.6 |
| 0.6 | 0.017 | 0.347 | 0.011 | 369 | 25.9 |
| 0.8 | 0.019 | 0.392 | 0.012 | 437 | 30.7 |
| 1.0 | 0.020 | 0.374 | 0.011 | 461 | 32.4 |
| 1.2 | 0.024 | 0.410 | 0.012 | 464 | 32.6 |
| 1.4 | 0.022 | 0.375 | 0.011 | 444 | 31.2 |
| 1.6 | 0.020 | 0.329 | 0.009 | 415 | 29.2 |
| 1.8 | 0.020 | 0.335 | 0.009 | 396 | 27.9 |
| 2.0 | 0.019 | 0.316 | 0.009 | 384 | 27.1 |
| 2.2 | 0.019 | 0.319 | 0.009 | 372 | 26.2 |
| 2.4 | 0.018 | 0.296 | 0.008 | 355 | 25.1 |
| 2.6 | 0.016 | 0.278 | 0.006 | 344 | 24.4 |
| 2.8 | 0.015 | 0.306 | 0.006 | 349 | 24.8 |
| 3.0 | 0.017 | 0.311 | 0.006 | 363 | 25.9 |
| 3.2 | 0.017 | 0.325 | 0.006 | 390 | 27.9 |
| 3.4 | 0.018 | 0.382 | 0.006 | 431 | 30.9 |
| 3.6 | 0.019 | 0.454 | 0.007 | 455 | 32.6 |
| 3.8 | 0.014 | 0.385 | 0.006 | 439 | 31.6 |
| 4.0 | 0.012 | 0.354 | 0.005 | 423 | 30.4 |
| 4.2 | 0.011 | 0.395 | 0.006 | 430 | 30.9 |
| 4.4 | 0.010 | 0.427 | 0.006 | 431 | 31 |
| 4.6 | 0.007 | 0.381 | 0.005 | 393 | 28.3 |
| 4.8 | 0.005 | 0.300 | 0.003 | 322 | 23.2 |
| 5.0 | 0.003 | 0.217 | 0.002 | 246 | 17.8 |
| 5.2 | 0.003 | 0.174 | 0.001 | 182 | 13.2 |
| 5.4 | 0.001 | 0.116 | 0.001 | 123 | 8.98 |
| 5.6 | 0.001 | 0.061 | 0.000 | 69.9 | 5.11 |
| 5.8 | 0.000 | 0.016 | 0.000 | 30 | 2.19 |
| 6.0 | 0.000 | 0.001 | 0.000 | 8.76 | 0.642 |
| 11.0 | 0.001 | 0.000 | 0.000 | 7.61 | 0.593 |
| 11.2 | 0.014 | 0.000 | 0.000 | 25.6 | 2 |
| 11.4 | 0.053 | 0.000 | 0.000 | 58.9 | 4.59 |
| 11.6 | 0.102 | 0.001 | 0.000 | 102 | 7.96 |
| 11.8 | 0.135 | 0.001 | 0.000 | 154 | 12 |
| 12.0 | 0.206 | 0.003 | 0.000 | 223 | 17.4 |
| 12.2 | 0.292 | 0.004 | 0.000 | 319 | 24.8 |
| 12.4 | 0.397 | 0.005 | 0.001 | 444 | 34.5 |
| 12.6 | 0.635 | 0.008 | 0.002 | 548 | 42.5 |
| 12.8 | 0.614 | 0.008 | 0.002 | 530 | 41 |
| 13.0 | 0.292 | 0.004 | 0.001 | 431 | 33.4 |
| 13.2 | 0.328 | 0.005 | 0.001 | 411 | 31.8 |
| 13.4 | 0.524 | 0.008 | 0.002 | 462 | 35.7 |
| 13.6 | 0.465 | 0.007 | 0.002 | 475 | 36.7 |
| 13.8 | 0.408 | 0.006 | 0.002 | 458 | 35.4 |
| 14.0 | 0.417 | 0.006 | 0.001 | 475 | 36.8 |
| 14.2 | 0.533 | 0.007 | 0.002 | 521 | 40.3 |
| 14.4 | 0.571 | 0.007 | 0.002 | 523 | 40.5 |
| 14.6 | 0.441 | 0.005 | 0.001 | 447 | 34.7 |
| 14.8 | 0.306 | 0.003 | 0.001 | 338 | 26.2 |
| 15.0 | 0.228 | 0.002 | 0.000 | 241 | 18.8 |
| 15.2 | 0.157 | 0.001 | 0.000 | 161 | 12.5 |
| 15.4 | 0.080 | 0.000 | 0.000 | 90.8 | 7.06 |
| 15.6 | 0.019 | 0.000 | 0.000 | 38.2 | 2.97 |
| 15.8 | 0.001 | 0.000 | 0.000 | 10.8 | 0.843 |
| 29.2 | 0.000 | 0.000 | 0.011 | 3580 | 149 |
| 29.4 | 0.000 | 0.000 | 0.668 | 16700 | 694 |
| 29.6 | 0.000 | 0.000 | 7.994 | 43900 | 1830 |
| 29.8 | 0.000 | 0.000 | 20.964 | 66600 | 2770 |
| 30.0 | 0.001 | 0.000 | 15.361 | 59000 | 2460 |
| 30.2 | 0.000 | 0.000 | 3.833 | 31100 | 1290 |
| 30.4 | 0.000 | 0.000 | 0.275 | 9750 | 406 |
| 30.6 | 0.000 | 0.000 | 0.004 | 1820 | 75.7 |

The peaks at 1.5 keV are below. A peak's place in LAK is the energy that has the same share of the electrons above it.

| Phase | Binding energy (eV) | In LAK (eV) | Height (b/eV per atom) | Made of |
| --- | --- | --- | --- | --- |
| Po | 1.1 ± <0.1 | 1.1 | 465 | Po p 84%, Po d 12% |
| Po | 3.6 ± 0.1 | 3.7 | 455 | Po p 90% |
| Po | 12.7 ± 0.2 | 12.9 | 557 | Po s 97% |
| Po | 14.3 ± 0.3 | 14.6 | 532 | Po s 97% |
| Po | 29.9 ± 0.5 | 30.4 | 67000 | Po d 100% |

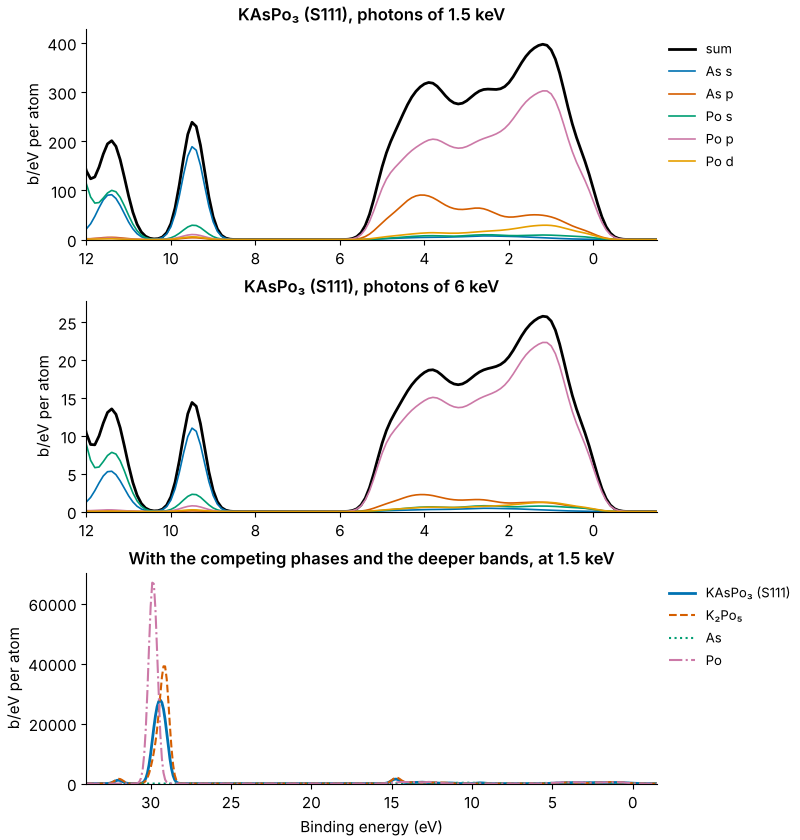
The valence photoemission of KAsPo3 (S111) in r²SCAN without spin–orbit coupling, by orbital at two photon energies, and beside its competing phases. Each crystal's energies are counted from its own valence top, or Fermi level if it has no gap, and lines are drawn 0.6 eV wide. The first two panels are scaled to the upper band, so a deeper peak may run off them.


Each is the whole time from the start to the converged result. Like runs can differ several times over from one machine to another.

```
```

## X-ray absorption at the K edges of KAsPo3, polymorph S111

At a K edge an X-ray lifts a 1s electron into the empty states that have p character at the same atom. The edge's place follows the atom's charge, and its shape the neighbours' arrangement, so it is a fingerprint of the site that needs no long-range order. An electron-loss spectrum at small angles has the same shape.

The hole pulls those states down, so it is put in. For each absorbing site a supercell is converged in r²SCAN at a cutoff of 450 eV, with the atoms held and one electron taken from that atom's 1s shell. With that density held, many more bands are found on a mesh at least as fine, and VASP sums the dipole transitions into the imaginary permittivity ε₂. It prints that multiplied by the factor CH_AMPLIFICATION, and the cross-section is σ = ωε₂V/c, with V the supercell's volume.

A transition's energy is the cost of making the hole, plus the empty level's own energy, which in a metal is counted from the Fermi level. That holds a constant of the absorber's PAW file, so only differences between crystals have meaning. The absorbing atom can have a fuller PAW file than the others, with its hole or without, so one supercell's energy and count of electrons can differ from one absorbing element to the next. The holes are made on sites that are picked to differ in the ground state's core levels and in neighbours, and each stands for the sites that are most like it in both. Quadrupole transitions, spin–orbit coupling, vibrations, multiplets and the hole's lifetime are left out.

Polymorph S111 has the space group P-1 and 10 atoms in its cell. Taken as metals: KAsPo3, K2Po5, As, Po. Po is taken as a metal, but on this k-mesh has 0.42 eV between its filled and empty levels. Its zero, and any shift between it and another phase, is unsure by about that much, which ± leaves out.

For reference, K2Po5, As and Po are relaxed in the same way and put through the same calculation. They made up the lowest mixture of competing phases at 0 K in the learned potential of the structure search. DFT may favour another mixture, so a sample that split could hold other phases, with other spectra.

### KAsPo3, polymorph S111

Within 0.02 Å its space group is P-1, and its cell of 10 atoms has these vectors in Å, which fix x, y and z: a₁ = (6.3082, -0.0125, -0.0077); a₂ = (3.0102, 6.1566, 0.0086); a₃ = (2.0470, -0.0953, 9.4158). Each atom's number in VASP's tables for this cell (a supercell has its own), its site and its fractional coordinates are:

(This output is printed above, under “Field gradients at the nuclei of KAsPo3, polymorph S111”.)

(This table is printed above, under “Field gradients at the nuclei of KAsPo3, polymorph S111”.)

Its holes are made in a supercell of 30 atoms, in which a hole's images lie at least 11.2 Å away. It has no gap, so the electron stays in the cell, at the Fermi level.

A hole in K1's 1s shell, on a 4×4×4 mesh. The settings with the hole are below, and then the last cycles without it and with it.

```
ENCUT = 450
LREAL = Auto
NBANDS = 105
ISMEAR = 0
SIGMA = 0.1
NELECT = 183.0
METAGGA = R2SCAN
ICORELEVEL = 2
CLNT = 1
CLN = 1
CLL = 0
CLZ = 1

       N       E                     dE             d eps       ncg     rms          rms(c)
DAV:   7    -0.120647124920E+04   -0.31728E-04   -0.16493E-04  7610   0.486E-02    0.811E-02
DAV:   8    -0.120647123200E+04    0.17201E-04   -0.48918E-05  5340   0.334E-02
   1 F= -.12064712E+04 E0= -.12064521E+04  d E =-.383270E-01
the core state eigenenergies are
   1-  1s  -3552.6070  2s   -357.1063  2p   -284.0607

       N       E                     dE             d eps       ncg     rms          rms(c)
DAV:  12    -0.122136611615E+04   -0.21555E-03   -0.11768E-03  9510   0.100E-01    0.910E-01
DAV:  13    -0.122136608801E+04    0.28142E-04   -0.56740E-05  5740   0.335E-02
   1 F= -.12213661E+04 E0= -.12213500E+04  d E =-.321324E-01
```

The transitions use 720 bands on a 4×4×4 mesh, and are amplified 500000 times. These are VASP's rows round the strongest, with the energy in eV on its own scale and ε₂ along xx, yy and zz, cut of the off-diagonal columns, which aren't used:

```
   3532.320811946395      0.149908018936      0.745982127559      0.249835082557
   3532.345322845281      0.173236424860      0.800350746286      0.307719764479
   3532.369833744167      0.211214041920      0.794480751345      0.380042072209
   3532.394344643053      0.234565292726      0.789143649438      0.449788973708
   3532.418855541939      0.235266467050      0.816496807134      0.540329257579
   3532.443366440825      0.231922325132      0.842787764070      0.647858278800
   3532.467877339710      0.231717286315      0.838462797522      0.704199660406
   3532.492388238597      0.232740520525      0.820769010052      0.664516467649
   3532.516899137482      0.242182107263      0.825179285162      0.580395903218
   3532.541410036368      0.257876968899      0.848159465023      0.524858004084
   3532.565920935254      0.265544716165      0.826350526612      0.490347884936
   3532.590431834140      0.264777873915      0.713923967495      0.427213449675
   3532.614942733026      0.275412276221      0.566193184894      0.337922800777
```

In the strongest row the mean of xx, yy and zz is 0.591, so before any further broadening σ = 3532.5 eV × (0.591/500000) × 1098 Å³/(ħc = 1973.3 eV Å) = 0.233 Mb, as 1 Å² is 100 Mb. The table's scale differs from the bands' by a constant, and on theirs that row is at 8.26 eV.

With the PAW file's arbitrary constant, the hole changes the energy by (-1221.350) − (-1206.452) = -14.898 eV, and the lowest empty level is at 3.652 eV, with the Fermi level at 3.629. So on the scale with that constant, which isn't the photon's energy, the transitions begin at -14.875 eV. This site stands for K1.

A hole in As1's 1s shell, on a 4×4×4 mesh. The settings with the hole are below, and then the last cycles without it and with it.

```
ENCUT = 450
LREAL = Auto
NBANDS = 104
ISMEAR = 0
SIGMA = 0.1
METAGGA = R2SCAN
ICORELEVEL = 2
CLNT = 2
CLN = 1
CLL = 0
CLZ = 1
NELECT = 181.0

       N       E                     dE             d eps       ncg     rms          rms(c)
DAV:   6    -0.120398542667E+04   -0.13660E-03   -0.10493E-03  9230   0.672E-02    0.168E-01
DAV:   7    -0.120398543216E+04   -0.54870E-05   -0.55748E-05  5815   0.202E-02
   1 F= -.12039854E+04 E0= -.12039663E+04  d E =-.383627E-01
the core state eigenenergies are
   7-  1s -11782.3157  2s  -1502.8943  2p  -1321.2090  3s   -192.6101  3p   -135.1959
       3d    -40.1737

       N       E                     dE             d eps       ncg     rms          rms(c)
DAV:  18    -0.885915591548E+03    0.65134E-04   -0.99906E-05  7600   0.353E-02    0.653E-02
DAV:  19    -0.885915612251E+03   -0.20704E-04   -0.21085E-04  8080   0.330E-02
   1 F= -.88591561E+03 E0= -.88589681E+03  d E =-.376109E-01
```

The transitions use 720 bands on a 4×4×4 mesh, and are amplified 5e+06 times. These are VASP's rows round the strongest, with the energy in eV on its own scale and ε₂ along xx, yy and zz, cut of the off-diagonal columns, which aren't used:

```
  11722.949998549308      0.967260818872      0.664499613972      0.812721510117
  11722.974089867152      1.089489149718      0.804140739666      0.867858977229
  11722.998181184996      1.170521546073      0.957474538645      0.919531002067
  11723.022272502840      1.344327408779      1.209281640576      0.948227993376
  11723.046363820684      1.760330482729      1.631199817683      1.019033628429
  11723.070455138528      2.256242023779      2.063189608902      1.091338671855
  11723.094546456372      2.451374416265      2.235346983870      1.047287479084
  11723.118637774216      2.224892140470      2.145737053208      0.898943627586
  11723.142729092062      1.828083641562      2.044610584613      0.802525493651
  11723.166820409906      1.483740344011      1.996317318746      0.830611610079
  11723.190911727750      1.182151845930      1.790011939809      0.893241606091
  11723.215003045594      0.902051156366      1.386830585452      0.937049950772
  11723.239094363438      0.708413201967      1.032007063406      1.009169279000
```

In the strongest row the mean of xx, yy and zz is 1.91, so before any further broadening σ = 11723.1 eV × (1.91/5e+06) × 1098 Å³/(ħc = 1973.3 eV Å) = 0.249 Mb, as 1 Å² is 100 Mb. The table's scale differs from the bands' by a constant, and on theirs that row is at 5.00 eV.

With the PAW file's arbitrary constant, the hole changes the energy by (-885.897) − (-1203.966) = 318.069 eV, and the lowest empty level is at 3.382 eV, with the Fermi level at 3.366. So on the scale with that constant, which isn't the photon's energy, the transitions begin at 318.085 eV. This site stands for As1.

### K2Po5, a competing phase

Within 0.02 Å its space group is Cmcm, and its cell of 14 atoms has these vectors in Å, which fix x, y and z: a₁ = (6.1818, -4.5459, 0.0100); a₂ = (6.1818, 4.5459, 0.0100); a₃ = (-0.0044, 0.0000, 10.0650). Each atom's number in VASP's tables for this cell (a supercell has its own), its site and its fractional coordinates are:

(This output is printed above, under “Field gradients at the nuclei of KAsPo3, polymorph S111”.)

(This table is printed above, under “Field gradients at the nuclei of KAsPo3, polymorph S111”.)

Its holes are made in a supercell of 42 atoms, in which a hole's images lie at least 12.4 Å away. It has no gap, so the electron stays in the cell, at the Fermi level.

A hole in K1's 1s shell, on a 3×3×3 mesh. The settings with the hole are below, and then the last cycles without it and with it.

```
ENCUT = 450
LREAL = Auto
NBANDS = 152
ISMEAR = 0
SIGMA = 0.1
NELECT = 267.0
METAGGA = R2SCAN
ICORELEVEL = 2
CLNT = 1
CLN = 1
CLL = 0
CLZ = 1

       N       E                     dE             d eps       ncg     rms          rms(c)
DAV:   6    -0.188079375335E+04   -0.23732E-03   -0.18608E-03  5740   0.106E-01    0.382E-01
DAV:   7    -0.188079373814E+04    0.15214E-04   -0.20055E-04  4145   0.418E-02
   1 F= -.18807937E+04 E0= -.18807603E+04  d E =-.669250E-01
the core state eigenenergies are
   1-  1s  -3553.2164  2s   -357.7134  2p   -284.6681

       N       E                     dE             d eps       ncg     rms          rms(c)
DAV:  13    -0.189575831827E+04   -0.46755E-04   -0.16029E-04  3960   0.306E-02    0.257E-01
DAV:  14    -0.189575828511E+04    0.33160E-04   -0.20321E-04  4380   0.468E-02
   1 F= -.18957583E+04 E0= -.18957226E+04  d E =-.712989E-01
```

The transitions use 1140 bands on a 4×4×3 mesh, and are amplified 500000 times. These are VASP's rows round the strongest, with the energy in eV on its own scale and ε₂ along xx, yy and zz, cut of the off-diagonal columns, which aren't used:

```
   3533.114378253359      0.078775264792      0.119966729791      0.290620409171
   3533.138959815235      0.093088762300      0.132893666857      0.305066479569
   3533.163541377111      0.105786762722      0.138179729247      0.316989898858
   3533.188122938987      0.111577306792      0.140808589857      0.328482960512
   3533.212704500864      0.113558868898      0.146051059119      0.348873220605
   3533.237286062740      0.114809624282      0.153343587233      0.382114678147
   3533.261867624617      0.113079367182      0.155746741985      0.413794575612
   3533.286449186493      0.106637462371      0.148708216453      0.419348751338
   3533.311030748369      0.097527133561      0.137425972507      0.388213830366
   3533.335612310245      0.088476089645      0.132938612615      0.341032897866
   3533.360193872122      0.079916861062      0.136264469101      0.304056916673
   3533.384775433998      0.071087499513      0.138313273744      0.285242344483
   3533.409356995874      0.063870427353      0.136405203752      0.283225106138
```

In the strongest row the mean of xx, yy and zz is 0.228, so before any further broadening σ = 3533.3 eV × (0.228/500000) × 1697 Å³/(ħc = 1973.3 eV Å) = 0.138 Mb, as 1 Å² is 100 Mb. The table's scale differs from the bands' by a constant, and on theirs that row is at 9.05 eV.

With the PAW file's arbitrary constant, the hole changes the energy by (-1895.723) − (-1880.760) = -14.962 eV, and the lowest empty level is at 2.959 eV, with the Fermi level at 2.914. So on the scale with that constant, which isn't the photon's energy, the transitions begin at -14.917 eV. This site stands for K1.

A hole in K2's 1s shell, on a 3×3×3 mesh. The settings with the hole are below, and then the last cycles without it and with it.

```
ENCUT = 450
LREAL = Auto
NBANDS = 152
ISMEAR = 0
SIGMA = 0.1
NELECT = 267.0
METAGGA = R2SCAN
ICORELEVEL = 2
CLNT = 1
CLN = 1
CLL = 0
CLZ = 1

       N       E                     dE             d eps       ncg     rms          rms(c)
DAV:   6    -0.188078989505E+04   -0.19765E-03   -0.12583E-03  5820   0.860E-02    0.346E-01
DAV:   7    -0.188078993187E+04   -0.36813E-04   -0.22817E-04  4270   0.505E-02
   1 F= -.18807899E+04 E0= -.18807565E+04  d E =-.669180E-01
the core state eigenenergies are
   1-  1s  -3553.1221  2s   -357.6213  2p   -284.5758

       N       E                     dE             d eps       ncg     rms          rms(c)
DAV:  13    -0.189578003604E+04   -0.84843E-04   -0.22225E-04  4265   0.360E-02    0.271E-01
DAV:  14    -0.189578000927E+04    0.26772E-04   -0.19746E-04  3930   0.424E-02
   1 F= -.18957800E+04 E0= -.18957433E+04  d E =-.733818E-01
```

The transitions use 1140 bands on a 4×4×3 mesh, and are amplified 500000 times. These are VASP's rows round the strongest, with the energy in eV on its own scale and ε₂ along xx, yy and zz, cut of the off-diagonal columns, which aren't used:

```
   3530.867831374850      0.137278911585      0.144773778655      0.217595345208
   3530.892415643722      0.192808324225      0.165306638210      0.259010961331
   3530.916999912593      0.265210041930      0.197919449686      0.248236895900
   3530.941584181465      0.330785236719      0.237730272913      0.214523540369
   3530.966168450337      0.369420268923      0.276907119701      0.187418426742
   3530.990752719209      0.377778423505      0.323099114716      0.172083183583
   3531.015336988081      0.367247806846      0.358616547538      0.164637624086
   3531.039921256952      0.347820256593      0.335728456734      0.166891735417
   3531.064505525824      0.327958649202      0.268307587031      0.186446494797
   3531.089089794696      0.318086460043      0.211349046799      0.204229777232
   3531.113674063568      0.324808820583      0.178599992464      0.190006771398
   3531.138258332439      0.345037659910      0.181265867518      0.155551090256
   3531.162842601311      0.354825246432      0.240863313028      0.126605997952
```

In the strongest row the mean of xx, yy and zz is 0.297, so before any further broadening σ = 3531.0 eV × (0.297/500000) × 1697 Å³/(ħc = 1973.3 eV Å) = 0.18 Mb, as 1 Å² is 100 Mb. The table's scale differs from the bands' by a constant, and on theirs that row is at 6.80 eV.

With the PAW file's arbitrary constant, the hole changes the energy by (-1895.743) − (-1880.756) = -14.987 eV, and the lowest empty level is at 2.949 eV, with the Fermi level at 2.895. So on the scale with that constant, which isn't the photon's energy, the transitions begin at -14.933 eV. This site stands for K2.

### As, a competing phase

Within 0.02 Å its space group is C2/m, and its cell of 2 atoms has these vectors in Å, which fix x, y and z: a₁ = (3.2683, -1.8763, 0.0011); a₂ = (3.2683, 1.8763, 0.0011); a₃ = (1.0708, 1.8763, 3.5552). Each atom's number in VASP's tables for this cell (a supercell has its own), its site and its fractional coordinates are:

```
  1 As1   0.77352 0.95206 0.82145
  2 As1   0.22648 0.04794 0.17855
```

| Site | Atoms in the cell | Neighbours (within 1.2 times either atom's nearest, as they are or scaled by covalent radii, with no atom but hydrogen between; a cation among anions lists only those) |
| --- | --- | --- |
| As1 | 2 | 3 As at 2.51–2.52 Å |

Its holes are made in a supercell of 28 atoms, in which a hole's images lie at least 9.1 Å away. It has no gap, so the electron stays in the cell, at the Fermi level.

A hole in As1's 1s shell, on a 4×4×4 mesh. The settings with the hole are below, and then the last cycles without it and with it.

```
ENCUT = 450
LREAL = Auto
NBANDS = 83
ISMEAR = 0
SIGMA = 0.1
METAGGA = R2SCAN
ICORELEVEL = 2
CLNT = 1
CLN = 1
CLL = 0
CLZ = 1
NELECT = 141.0

       N       E                     dE             d eps       ncg     rms          rms(c)
DAV:   5    -0.411312643645E+03    0.29130E-04   -0.76293E-05  4768   0.272E-02    0.260E-02
DAV:   6    -0.411312641999E+03    0.16462E-05   -0.54819E-05  4272   0.229E-02
   1 F= -.41131264E+03 E0= -.41130204E+03  d E =-.211960E-01
the core state eigenenergies are
   1-  1s -11780.7579  2s  -1501.3336  2p  -1319.6482  3s   -191.0671  3p   -133.6537
       3d    -38.6323

       N       E                     dE             d eps       ncg     rms          rms(c)
DAV:  11    -0.926300995141E+02    0.88740E-04   -0.15326E-04  6968   0.435E-02    0.269E-02
DAV:  12    -0.926301009248E+02   -0.14107E-05   -0.17233E-04  7160   0.302E-02
   1 F= -.92630101E+02 E0= -.92618649E+02  d E =-.229046E-01
```

The transitions use 420 bands on a 5×5×5 mesh, and are amplified 5e+06 times. These are VASP's rows round the strongest, with the energy in eV on its own scale and ε₂ along xx, yy and zz, cut of the off-diagonal columns, which aren't used:

```
  11723.807743910893      1.796571350004      1.639264538760      1.636891668346
  11723.831850816096      1.873271204333      1.765684813504      1.569319086553
  11723.855957721298      1.856089855543      1.865818137341      1.293367074898
  11723.880064626499      1.918291621438      1.993955318438      1.021794425626
  11723.904171531702      2.163482622455      2.160207775157      0.915795892352
  11723.928278436904      2.478629421924      2.414262748228      1.003473764598
  11723.952385342107      2.631067035510      2.666786911244      1.227535471591
  11723.976492247308      2.452586020846      2.563475265476      1.393004711552
  11724.000599152510      2.022720976862      2.011144273698      1.350857145955
  11724.024706057713      1.707486137496      1.523663291221      1.215329307128
  11724.048812962916      1.759207267718      1.591932038202      1.175373986207
  11724.072919868117      1.997400544400      2.056156515715      1.223012081441
  11724.097026773319      2.116301496542      2.382714311492      1.217158145510
```

In the strongest row the mean of xx, yy and zz is 2.18, so before any further broadening σ = 11724.0 eV × (2.18/5e+06) × 610 Å³/(ħc = 1973.3 eV Å) = 0.158 Mb, as 1 Å² is 100 Mb. The table's scale differs from the bands' by a constant, and on theirs that row is at 5.86 eV.

With the PAW file's arbitrary constant, the hole changes the energy by (-92.619) − (-411.302) = 318.683 eV, and the lowest empty level is at 5.552 eV, with the Fermi level at 5.508. So on the scale with that constant, which isn't the photon's energy, the transitions begin at 318.727 eV. This site stands for As1.

### Po, a competing phase

Within 0.02 Å its space group is P3221, and its cell of 3 atoms has these vectors in Å, which fix x, y and z: a₁ = (3.9586, -2.2830, 0.0074); a₂ = (3.9586, 2.2830, 0.0074); a₃ = (-0.0064, 0.0000, 6.2447). Each atom's number in VASP's tables for this cell (a supercell has its own), its site and its fractional coordinates are:

```
  1 Po1   0.00003 0.71466 0.66682
  2 Po1   0.28534 0.99997 0.33318
  3 Po1   0.71469 0.28531 0.00000
```

| Site | Atoms in the cell | Neighbours (within 1.2 times either atom's nearest, as they are or scaled by covalent radii, with no atom but hydrogen between; a cation among anions lists only those) |
| --- | --- | --- |
| Po1 | 3 | 2 Po at 3.07 Å; 4 Po at 3.53 Å |

Its holes are made in a supercell of 36 atoms, in which a hole's images lie at least 11.1 Å away. It is taken as a metal, so the electron stays in the cell.

### The spectra

Each is the mean over directions and sites, broadened by a Gaussian of 0.7 eV and a Lorentzian of 0.4 eV. Energies are counted from where the reference's curve first reaches half its greatest height. Two crystals' maxima need not be the same features. So the reference's whole curve is moved, in steps of 0.01 eV up to 4 either way, and scaled, until it fits the other best by least squares, leaving out the last 4 eV. The misfit is the root mean square of what is left, as a share of the curve's own, and the shift is given only where that is under 15%. Transitions are kept up to 20 eV above the lowest empty level, or until bands run out, so an edge with weak low states ends soon after its main peak. A charged cell's images would raise a tightly bound final state by their energy and lower a free one by as much, so they aren't corrected for. The error bar is the largest of the difference between two crystals' image energies, the fit's own uncertainty, taken as half the range of shifts whose misfit is within a tenth of the best, and the spectra's step of 0.05 eV. Po's edge in KAsPo3 wasn't calculated.

#### K

The curves' zero, the half height of K2Po5's, lies at -11.56 eV on the scale with the file's constant. The cross-sections are in Mb per atom.

| Energy (eV) | KAsPo3 (S111) | K2Po5 |
| --- | --- | --- |
| -6.40 | 0.000129 | 0.0000968 |
| -6.15 | 0.000152 | 0.000117 |
| -5.90 | 0.000178 | 0.000146 |
| -5.65 | 0.00021 | 0.000186 |
| -5.40 | 0.000247 | 0.000259 |
| -5.15 | 0.0003 | 0.000354 |
| -4.90 | 0.000393 | 0.000463 |
| -4.65 | 0.000557 | 0.000591 |
| -4.40 | 0.000791 | 0.000756 |
| -4.15 | 0.00114 | 0.001 |
| -3.90 | 0.00175 | 0.00139 |
| -3.65 | 0.00279 | 0.00201 |
| -3.40 | 0.0042 | 0.00296 |
| -3.15 | 0.00584 | 0.00456 |
| -2.90 | 0.00789 | 0.0071 |
| -2.65 | 0.0106 | 0.0102 |
| -2.40 | 0.0134 | 0.0127 |
| -2.15 | 0.0153 | 0.014 |
| -1.90 | 0.0165 | 0.0141 |
| -1.65 | 0.0175 | 0.0134 |
| -1.40 | 0.0183 | 0.0131 |
| -1.15 | 0.0186 | 0.0136 |
| -0.90 | 0.0184 | 0.0154 |
| -0.65 | 0.0181 | 0.019 |
| -0.40 | 0.0179 | 0.0256 |
| -0.15 | 0.0185 | 0.0365 |
| +0.10 | 0.021 | 0.0522 |
| +0.35 | 0.0283 | 0.07 |
| +0.60 | 0.045 | 0.0836 |
| +0.85 | 0.0724 | 0.0886 |
| +1.10 | 0.103 | 0.0865 |
| +1.35 | 0.123 | 0.0822 |
| +1.60 | 0.127 | 0.0792 |
| +1.85 | 0.121 | 0.0787 |
| +2.10 | 0.113 | 0.0799 |
| +2.35 | 0.106 | 0.0811 |
| +2.60 | 0.0998 | 0.0812 |
| +2.85 | 0.0943 | 0.0797 |
| +3.10 | 0.0882 | 0.0779 |
| +3.35 | 0.0813 | 0.0783 |
| +3.60 | 0.0752 | 0.0812 |
| +3.85 | 0.0703 | 0.084 |
| +4.10 | 0.0659 | 0.084 |
| +4.35 | 0.0614 | 0.0807 |
| +4.60 | 0.0569 | 0.0763 |
| +4.85 | 0.0523 | 0.0729 |
| +5.10 | 0.0478 | 0.0706 |
| +5.35 | 0.0443 | 0.0673 |
| +5.60 | 0.0425 | 0.0617 |
| +5.85 | 0.0421 | 0.055 |
| +6.10 | 0.0425 | 0.0497 |
| +6.35 | 0.0436 | 0.0469 |
| +6.60 | 0.0451 | 0.046 |
| +6.85 | 0.0463 | 0.0456 |
| +7.10 | 0.0471 | 0.045 |
| +7.35 | 0.0476 | 0.0448 |
| +7.60 | 0.0483 | 0.0451 |
| +7.85 | 0.0494 | 0.0458 |
| +8.10 | 0.0505 | 0.0467 |
| +8.35 | 0.0513 | 0.0472 |
| +8.60 | 0.0519 | 0.0467 |
| +8.85 | 0.0521 | 0.0455 |
| +9.10 | 0.0522 | 0.0443 |
| +9.35 | 0.0521 | 0.0433 |
| +9.60 | 0.052 | 0.0424 |
| +9.85 | 0.0524 | 0.0415 |
| +10.10 | 0.0537 | 0.0409 |
| +10.35 | 0.0556 | 0.0409 |
| +10.60 | 0.0569 | 0.0417 |
| +10.85 | 0.0576 | 0.0431 |
| +11.10 | 0.0587 | 0.0449 |
| +11.35 | 0.0606 | 0.0469 |
| +11.60 | 0.0625 | 0.0494 |
| +11.85 | 0.0639 | 0.0526 |
| +12.10 | 0.0647 | 0.0567 |
| +12.35 | 0.0657 | 0.061 |
| +12.60 | 0.0672 | 0.0644 |
| +12.85 | 0.0685 | 0.0664 |
| +13.10 | 0.0685 | 0.067 |
| +13.35 | 0.0674 | 0.067 |
| +13.60 | 0.0663 | 0.0676 |
| +13.85 | 0.0659 | 0.0696 |
| +14.10 | 0.0659 | 0.0724 |
| +14.35 | 0.0659 | 0.0747 |
| +14.60 | 0.0657 | 0.0754 |
| +14.85 | 0.0656 | 0.075 |
| +15.10 | 0.0658 | 0.0747 |
| +15.35 | 0.0661 | 0.0753 |
| +15.60 | 0.066 |  |

#### As

The curves' zero, the half height of As's, lies at 318.58 eV on the scale with the file's constant. The cross-sections are in Mb per atom.

| Energy (eV) | KAsPo3 (S111) | As |
| --- | --- | --- |
| -3.50 | 0.000824 | 0.00071 |
| -3.25 | 0.000946 | 0.000823 |
| -3.00 | 0.00109 | 0.000959 |
| -2.75 | 0.00128 | 0.00112 |
| -2.50 | 0.00153 | 0.00132 |
| -2.25 | 0.00186 | 0.00157 |
| -2.00 | 0.00234 | 0.00189 |
| -1.75 | 0.00307 | 0.00232 |
| -1.50 | 0.00432 | 0.00292 |
| -1.25 | 0.0068 | 0.00383 |
| -1.00 | 0.012 | 0.00536 |
| -0.75 | 0.0214 | 0.00835 |
| -0.50 | 0.0355 | 0.0148 |
| -0.25 | 0.0517 | 0.0278 |
| +0.00 | 0.0642 | 0.0485 |
| +0.25 | 0.0696 | 0.0724 |
| +0.50 | 0.073 | 0.0902 |
| +0.75 | 0.0811 | 0.0964 |
| +1.00 | 0.0902 | 0.0923 |
| +1.25 | 0.0888 | 0.0833 |
| +1.50 | 0.0744 | 0.0743 |
| +1.75 | 0.056 | 0.0663 |
| +2.00 | 0.04 | 0.0595 |
| +2.25 | 0.0272 | 0.0535 |
| +2.50 | 0.0177 | 0.0484 |
| +2.75 | 0.0118 | 0.0446 |
| +3.00 | 0.00936 | 0.0419 |
| +3.25 | 0.00969 | 0.0396 |
| +3.50 | 0.012 | 0.0375 |
| +3.75 | 0.0152 | 0.0353 |
| +4.00 | 0.0185 | 0.0331 |
| +4.25 | 0.0213 | 0.0309 |
| +4.50 | 0.0233 | 0.0287 |
| +4.75 | 0.0248 | 0.0271 |
| +5.00 | 0.0262 | 0.0262 |
| +5.25 | 0.0274 | 0.0264 |
| +5.50 | 0.0283 | 0.0275 |
| +5.75 | 0.0289 | 0.0287 |
| +6.00 | 0.0294 | 0.0288 |
| +6.25 | 0.0298 | 0.0273 |
| +6.50 | 0.0301 | 0.0243 |
| +6.75 | 0.0299 | 0.0204 |
| +7.00 | 0.0291 | 0.0164 |
| +7.25 | 0.0275 | 0.0133 |
| +7.50 | 0.0254 | 0.0117 |
| +7.75 | 0.0233 | 0.0109 |
| +8.00 | 0.0219 | 0.0106 |
| +8.25 | 0.0212 | 0.0107 |
| +8.50 | 0.021 | 0.0109 |
| +8.75 | 0.0208 | 0.0111 |
| +9.00 | 0.0205 | 0.0112 |
| +9.25 | 0.0205 | 0.0119 |
| +9.50 | 0.0209 | 0.0131 |
| +9.75 | 0.0214 | 0.0146 |
| +10.00 | 0.0217 | 0.016 |
| +10.25 | 0.0217 | 0.0175 |
| +10.50 | 0.0215 | 0.0191 |
| +10.75 | 0.021 | 0.0209 |
| +11.00 | 0.0204 | 0.0228 |
| +11.25 | 0.0197 | 0.0246 |
| +11.50 | 0.0188 | 0.0261 |
| +11.75 | 0.0179 | 0.0271 |
| +12.00 | 0.0171 | 0.0277 |
| +12.25 | 0.0166 | 0.0278 |
| +12.50 | 0.0164 | 0.0275 |
| +12.75 | 0.0164 | 0.0271 |
| +13.00 | 0.0167 | 0.0266 |
| +13.25 | 0.0173 | 0.0261 |
| +13.50 | 0.018 | 0.0257 |
| +13.75 | 0.019 | 0.025 |
| +14.00 | 0.02 | 0.0236 |
| +14.25 | 0.0212 | 0.0219 |
| +14.50 | 0.0222 | 0.0207 |
| +14.75 | 0.0228 | 0.0203 |
| +15.00 | 0.0229 | 0.0204 |
| +15.25 | 0.0228 | 0.0206 |
| +15.50 | 0.0228 | 0.0206 |
| +15.75 | 0.023 | 0.0207 |
| +16.00 | 0.0232 | 0.021 |
| +16.25 | 0.0231 | 0.0213 |
| +16.50 | 0.023 | 0.0216 |
| +16.75 | 0.0232 | 0.0223 |
| +17.00 | 0.0238 | 0.0235 |
| +17.25 | 0.0243 | 0.0248 |
| +17.50 | 0.0245 | 0.0258 |
| +17.75 | 0.0246 | 0.0263 |
| +18.00 | 0.0245 | 0.0262 |
| +18.25 | 0.0245 | 0.0256 |
| +18.50 |  | 0.0245 |
| +18.75 |  | 0.0231 |
| +19.00 |  | 0.0218 |

| Element | Phase | Reference | Up to five most prominent maxima, in eV (height in Mb) | Misfit to the reference (%) | Shift that aligns them (eV) |
| --- | --- | --- | --- | --- | --- |
| K | KAsPo3 (S111) | K2Po5 | +1.5 (0.127) | 26.3 | shapes differ |
| K | K2Po5 | K2Po5 | +0.9 (0.0886), +2.5 (0.0814), +3.9 (0.0844) | the reference |  |
| As | KAsPo3 (S111) | As | +1.1 (0.0914), +6.5 (0.0301) | 31.9 | shapes differ |
| As | As | As | +0.8 (0.0964), +12.2 (0.0278), +17.8 (0.0263) | the reference |  |

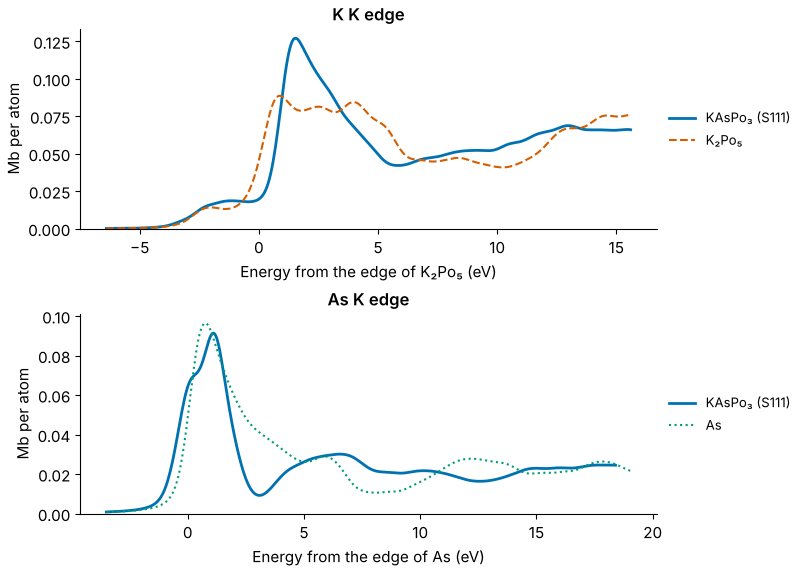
The K edges of a powder of KAsPo3 (S111) and of its competing phases, with a whole core hole, in r²SCAN. Lines are broadened by a Gaussian of 0.7 eV and a Lorentzian of 0.4 eV. The hole's lifetime isn't included, and would blur a heavy element's edge much more.


Each is the whole time from the start to the converged result. Like runs can differ several times over from one machine to another.

```
```
